# Simulated properties of Na4MnSiPt2Pb4CSeF36, polymorph S80

The nominal charges in Na4MnSiPt2Pb4CSeF36 are Na +1, Mn +4, Si +4, Pt +4, Pb +2, C +4, Se +4 and F -1. A structure search gave the polymorphs and their orderings their names. “The learned potential” is the interatomic potential of that search. Our DFT code, like VASP, is a plane-wave DFT code. r²SCAN+EpsX is a hybrid whose share of exact exchange is set by the crystal's calculated ε∞. These logs supplement a report on the compound, whose other calculations supply the inputs that aren't derived here.

S80, an ordered state, as relaxed in r²SCAN+rVV10 with no U, in fractional coordinates:
P1; a 9.269, b 9.585, c 9.756, α 99.5, β 117.4, γ 107.0
Na 0.457 0.403 0.895
Na 0.693 0.772 0.562
Na 0.019 0.673 0.177
Na 0.618 0.856 0.923
Mn 0.133 0.829 0.618
Si 0.722 0.587 0.806
Pt 0.476 0.766 0.170
Pt 0.832 0.144 0.831
Pb 0.400 0.085 0.500
Pb 0.957 0.102 0.490
Pb 0.181 0.021 0.030
Pb 0.055 0.502 0.780
C 0.237 0.484 0.382
Se 0.645 0.357 0.281
F 0.895 0.057 0.006
F 0.845 0.338 0.445
F 0.397 0.627 0.954
F 0.562 0.905 0.387
F 0.229 0.456 0.506
F 0.204 0.919 0.228
F 0.777 0.231 0.655
F 0.434 0.319 0.089
F 0.550 0.410 0.715
F 0.913 0.826 0.491
F 0.350 0.840 0.747
F 0.899 0.769 0.906
F 0.585 0.670 0.718
F 0.168 0.832 0.449
F 0.711 0.231 0.908
F 0.764 0.463 0.204
F 0.613 0.953 0.696
F 0.041 0.623 0.544
F 0.222 0.044 0.687
F 0.703 0.622 0.972
F 0.072 0.441 0.254
F 0.316 0.406 0.340
F 0.705 0.881 0.196
F 0.561 0.631 0.282
F 0.389 0.901 0.059
F 0.237 0.647 0.119
F 0.939 0.036 0.741
F 0.479 0.200 0.319
F 0.058 0.329 0.958
F 0.628 0.191 0.164
F 0.329 0.636 0.424
F 0.165 0.327 0.719
F 0.872 0.515 0.904
F 0.088 0.820 0.778
F 0.751 0.559 0.646
F 0.157 0.141 0.412
Na has 5 to 8 F at 2.22–2.75 Å (uncounted ones from 2.70); Mn has 6 F at 1.77–1.84 Å; Si has 6 F at 1.67–1.73 Å; Pt has 6 F at 1.92–1.98 Å; Pb has 4 to 9 F at 2.25–2.78 Å (uncounted ones from 2.75); Se has 5 F at 1.71–2.03 Å; C has 4 F at 1.32–1.33 Å.
By those neighbours, the Na polyhedra share corners and edges with one another and form isolated groups; no two Mn share an anion; no two Si share an anion; no two Pt share an anion; the Pb polyhedra share corners and edges with one another and form isolated groups; no two Se share an anion; no two C share an anion. All the bonds between cations and anions together form a three-dimensional network.

A calculation below may use another cell or other axes, or relax the structure again.

## Magnetism of Na4MnSiPt2Pb4CSeF36, polymorph S80

These runs look for the magnetic ground state. They fix a Hubbard U, try several fillings of the open shells, and go on to compare spin orders where there are any to compare.

Starting structure, polymorph S80, as r²SCAN+rVV10 relaxed it
atoms  volume (Å³ an atom)
50     13.774

Our DFT code, linear response in r²SCAN+U, polymorph S80, in a first state, with U in = Mn 4.0 eV, Pt 4.0 eV, cell repeated 1×1×1
Crystal: 50 atoms, lattice volume = 688.678 Å³
Mn (atom 42 and its equivalents): n₀ = 4.7106, χ₀ = -0.2692 eV⁻¹, χ = -0.1083 eV⁻¹, U = 5.517 eV
Pt (atom 44 and its equivalents): n₀ = 7.6476, χ₀ = -0.1866 eV⁻¹, χ = -0.1149 eV⁻¹, U = 3.347 eV
Pt (atom 45 and its equivalents): n₀ = 7.6684, χ₀ = -0.1858 eV⁻¹, χ = -0.1138 eV⁻¹, U = 3.403 eV

Our DFT code, linear response in r²SCAN+U, polymorph S80, in the lowest state of the search below, with U in = Mn 5.52 eV, Pt 3.38 eV, cell repeated 1×1×1
Crystal: 50 atoms, lattice volume = 688.678 Å³
Mn (atom 42 and its equivalents): n₀ = 4.6779, χ₀ = -0.2541 eV⁻¹, χ = -0.1052 eV⁻¹, U = 5.569 eV
Pt (atom 44 and its equivalents): n₀ = 7.6505, χ₀ = -0.1870 eV⁻¹, χ = -0.1153 eV⁻¹, U = 3.326 eV
Pt (atom 45 and its equivalents): n₀ = 7.6712, χ₀ = -0.1861 eV⁻¹, χ = -0.1142 eV⁻¹, U = 3.384 eV

U by element, polymorph S80. The U used comes from the state before the last search, as the mean over that element's sites, and the last column is how far it moves when recalculated in that search's lowest state
element  U used (eV)  from             change (eV)
Mn       5.52         linear response  0.05
Pt       3.38         linear response  -0.03

Occupation-matrix control in r²SCAN+U, polymorph S80, Mn with 3 electrons: 12 of 12 starts converged, and the lowest 10 end within 1 meV an ion of each other
above lowest (eV an ion)  gap (eV)  moments (μB)
0.0000                    2.54      Mn +2.61 Pt +0.00,+0.00

Occupation-matrix control in r²SCAN+U, polymorph S80, Pt with 6 electrons: 9 of 9 starts converged, and the lowest 9 end within 1 meV an ion of each other
above lowest (eV an ion)  gap (eV)  moments (μB)
0.0000                    2.54      Mn +2.61 Pt +0.00,+0.00

U-ramping in r²SCAN+U, polymorph S80
share of U  E (eV)         gap (eV)
0           -118152.22767  2.576
0.1         -118151.51859  2.62
0.2         -118150.8132   2.654
0.4         -118149.4137   2.677
0.6         -118148.02972  2.659
0.8         -118146.66189  2.612
1           -118145.31094  2.54

The routes to the ground state at that U, polymorph S80. Each is named for its start, which the run is free to leave. The fillings tried have the nominal charge's count of electrons, or one within an electron of it. Where none of them beat the state that the search began with, an element's lowest filling is that state's
route                          E (eV)         gap (eV)  moments (μB)
lowest of all                  -118145.31095  2.535     Mn +2.61 Pt +0.00,+0.00
each element's lowest filling  -118145.31095  2.535     Mn +2.61 Pt +0.00,+0.00
Our code's search              -118145.31095  2.535     Mn +2.61 Pt +0.00,+0.00
U-ramping                      -118145.31094  2.54      Mn +2.61 Pt +0.00,+0.00

The state that goes on, after relaxation of the cell and atoms in r²SCAN+U+D4, polymorph S80
state      atoms  volume (Å³ an atom)  space group  E (eV)         gap (eV)  moments (μB)
filling 1  50     14.11                P1           -118147.77825  2.399     Mn +2.65 Pt +0.00,+0.00

The primitive cell to which the supercells and wavevectors below refer, and its spins, polymorph S80
a =   9.3287  -0.0052  -0.0300  (Å; length 9.329)
b =  -2.9021   9.2466  -0.0034  (Å; length 9.691)
c =  -4.5073  -3.0668   8.1989  (Å; length 9.846)
element  fractional position   moment (μB)
Mn       0.1333 0.8299 0.6175  +2.65

Collinear spin orders in r²SCAN+U, polymorph S80: the lowest 7 of 7, each against parallel spins in its own supercell (rows of the matrix on the primitive cell)
supercell    spins  above parallel (meV a primitive cell)  gap (eV)
200/010/001  ud     0.000                                  2.40
100/010/002  ud     0.003                                  2.41
101/010/002  ud     0.004                                  2.41
100/020/001  ud     0.006                                  2.40
110/020/001  ud     0.007                                  2.40
101/011/002  ud     0.010                                  2.41
100/011/002  ud     0.011                                  2.41

The order that is called the lowest from here on, polymorph S80
uu in 100/010/002

Heisenberg fit, E = −Σ J s·s′ over pairs of unit spins within 14.93 Å, polymorph S80: 7 orders, rms energy 0.007 meV, rms miss of an order that is left out 0.004 meV
pair   distance (Å)  pairs a cell  J (meV)         error (meV)
Mn–Mn  9.33–9.33     1             0.000           0.001
Mn–Mn  9.69–9.69     1             0.003           0.001
Mn–Mn  9.85–9.85     1             0.002           0.001
Mn–Mn  9.97–9.97     1             0.000           0.001
Mn–Mn  10.42–10.42   1             -0.000          0.001
Mn–Mn  11.26–11.26   1             -0.000          0.001
Mn–Mn  12.66–12.66   1             not determined
Mn–Mn  14.88–14.88   1             not determined

Our DFT code, HSE06, polymorph S80, the lowest order, run in supercell 100/010/002
Crystal: 100 atoms, lattice volume = 1410.984 Å³
Magnetization: 6.0000 μB (422.0000 up, 416.0000 down)
Absolute magnetization: 6.7169 μB (∫|ρ↑−ρ↓|, with the PAW one-centre terms)
E sigma→0 (E₀):  -235993.760661 eV

Our DFT code, HSE06, polymorph S80, a rival (ud in 100/010/002), run in supercell 100/010/002
Crystal: 100 atoms, lattice volume = 1410.984 Å³
Magnetization: 0.0000 μB (419.0000 up, 419.0000 down)
Absolute magnetization: 6.7172 μB (∫|ρ↑−ρ↓|, with the PAW one-centre terms)
E sigma→0 (E₀):  -235993.760657 eV

That rival above the lowest order, polymorph S80. It is the closest among the orders that fit one supercell with the lowest, kept their moments before the hybrid and differ from it in the fitted pairs' alignments. The hybrid's difference is rounded to a hundredth of a meV
functional  meV a primitive cell
r²SCAN+U    0.003
HSE06       0.000
other orders that lie below that rival in r²SCAN+U and weren't run in HSE06: 1, the nearest within 0.000 meV of the lowest

No Monte Carlo for polymorph S80, as the fit doesn't determine the couplings: the orders' rms energy is under a tenth of a meV
range of the orders' energies, a spin, over k_B (K): 0.123

The lowest order after its own relaxation in r²SCAN+U+D4, polymorph S80. A supercell has its own k-mesh, so this energy doesn't compare with the primitive cell's
state         atoms  volume (Å³ an atom)  space group  E (eV)         gap (eV)  moments (μB)
lowest order  100    14.11                P1           -236295.55682  2.408     Mn +2.65,+2.65 Pt +0.00,+0.00,+0.00,+0.00



Our DFT code, the lowest of the runs with spin–orbit coupling, polymorph S80. Fully relativistic potentials give this energy a zero of its own.
r²SCAN+U gives a shell that isn't half full too little orbital moment, in an f shell by several times, so its orbital and total moments here are unreliable
Magnetization: |M| = 5.9973 μB,  M = (+0.9423, +2.2286, +5.4876) μB
E sigma→0 (E₀):  -235909.153242 eV
--- Hubbard shell moments (per corrected site; Tr N in electrons; μ in μ_B) ---
  shell 0 (Mn): Tr N=4.6730  μ_S=(+0.4784, +1.1316, +2.7863)  μ_L=(-0.0034, -0.0069, -0.0167)  μ=(+0.4751, +1.1246, +2.7696)
  shell 1 (Pt): Tr N=7.6125  μ_S=(+0.0000, +0.0000, +0.0001)  μ_L=(-0.0000, +0.0001, +0.0000)  μ=(+0.0000, +0.0001, +0.0001)
  shell 2 (Pt): Tr N=7.6321  μ_S=(+0.0000, +0.0001, +0.0002)  μ_L=(-0.0000, +0.0000, +0.0001)  μ=(+0.0000, +0.0001, +0.0002)
  shell 3 (Mn): Tr N=4.6730  μ_S=(+0.4784, +1.1316, +2.7863)  μ_L=(-0.0034, -0.0069, -0.0167)  μ=(+0.4751, +1.1246, +2.7696)
  shell 4 (Pt): Tr N=7.6125  μ_S=(+0.0000, +0.0000, +0.0001)  μ_L=(-0.0000, +0.0001, +0.0000)  μ=(+0.0000, +0.0001, +0.0001)
  (the other shells' lines are left out)

Our DFT code, high-frequency dielectric tensor by linear response in HSE06, polymorph S80, and the hybrid's share of exact exchange
  2.394    0.005    0.055
  0.005    2.408   -0.031
  0.055   -0.031    2.370
3 / trace = 3 / 7.172 = 0.418

On the structure relaxed in r2SCAN+EpsX+D4, polymorph S80 (100 atoms, P1, 13.905 Å³ an atom). The gaps are between the points of a coarse k-mesh, and so are upper limits
method and order              E (eV)         gap (eV)  net moment (μB)  moments (μB)
r2SCAN+EpsX+D4, lowest order  -236187.06017  6.856     6.0              Mn +2.53,+2.53 Pt +0.00,+0.00,+0.00,+0.00
HSE06+D4, lowest order        -236003.61075  4.215     6.0              Mn +2.44,+2.44 Pt +0.00,+0.00,+0.00,+0.00

The lowest order's own cell after that relaxation, and its moments over 0.3 μB, polymorph S80
a =   9.3175  -0.0301   0.1004  (Å; length 9.318)
b =  -2.9236   9.1968  -0.0485  (Å; length 9.650)
c =  -2.3647   3.0873  16.2120  (Å; length 16.672)
element  fractional position   moment (μB)
Mn       0.8205 0.5201 0.3064  +2.53
Mn       0.3205 0.0201 0.8064  +2.53

### Limits

An order is the lowest only among the collinear ones that were tried, and on the one state of the open shells that they started from. Any temperature is for classical spins with fitted couplings. For an open f shell that isn't half filled, those leave out the shell's large anisotropy, and the temperature is no prediction.

## Thermal expansion and heat capacity of polymorph S80

The phonons here are calculated in the learned interatomic potential that was used for the structure search.

A harmonic crystal doesn't expand. A real one does because its frequencies change with strain, so that straining it can lower the phonons' free energy at the cost of some elastic energy. Two routes are taken. The first expands to first order about the static structure, which gives every direction. The second finds the least of the free energy over several volumes, which also gives the bulk modulus against temperature, but it keeps the static shape of the cell at each volume. Neither includes the change of frequency that the phonons' own amplitudes bring.

### Polymorph S80

The structure (P1, 50 atoms) was taken from DFT and relaxed again in the learned potential, since phonons need a structure at rest in the forces that are used. Its volume went from 13.774 to 14.049 Å³ per atom, a change of 2.0%, and the furthest that an atom moved within the cell was 0.128 Å. The conventional cell is then a = 9.356, b = 9.674 and c = 9.781 Å, with α = 99.3°, β = 117.3° and γ = 107.4°.

The force constants come from moving each of the 50 atoms of the primitive cell by ±0.02 Å along three axes, in a supercell of 3050 atoms whose shortest repeat is 36.1 Å. On a mesh of 8×6×6 wave vectors, which avoids Γ, the frequencies reach 39.36 THz and average 9.16 THz. As interpolated, the lowest is imaginary, at 0.12i THz, and the 0.01% of the modes that are imaginary or under 0.1 THz are left out of every sum.



The mesh's modes are spread as follows, per atom of the crystal. Each mode is divided among the elements by their shares of its kinetic energy.

| Frequency (THz) | All | C | F | Na | Si | Mn | Se | Pt | Pb |
| --- | --- | --- | --- | --- | --- | --- | --- | --- | --- |
| 0.00 to 1.31 | 0.1842 | 0.0019 | 0.0785 | 0.0066 | 0.0013 | 0.0031 | 0.0066 | 0.0225 | 0.0637 |
| 1.31 to 2.62 | 0.4117 | 0.0046 | 0.2078 | 0.0216 | 0.0036 | 0.0047 | 0.0140 | 0.0407 | 0.1148 |
| 2.62 to 3.94 | 0.3643 | 0.0013 | 0.2390 | 0.0506 | 0.0047 | 0.0083 | 0.0070 | 0.0148 | 0.0387 |
| 3.94 to 5.25 | 0.1860 | 0.0003 | 0.0992 | 0.0673 | 0.0014 | 0.0027 | 0.0022 | 0.0023 | 0.0106 |
| 5.25 to 6.56 | 0.2114 | 0.0000 | 0.1330 | 0.0706 | 0.0008 | 0.0008 | 0.0008 | 0.0012 | 0.0042 |
| 6.56 to 7.87 | 0.2624 | 0.0000 | 0.2408 | 0.0141 | 0.0003 | 0.0006 | 0.0008 | 0.0024 | 0.0032 |
| 7.87 to 9.19 | 0.2857 | 0.0000 | 0.2626 | 0.0050 | 0.0003 | 0.0010 | 0.0027 | 0.0123 | 0.0018 |
| 9.19 to 10.50 | 0.1290 | 0.0000 | 0.1111 | 0.0023 | 0.0002 | 0.0083 | 0.0051 | 0.0009 | 0.0011 |
| 10.50 to 11.81 | 0.0853 | 0.0000 | 0.0752 | 0.0005 | 0.0001 | 0.0036 | 0.0044 | 0.0001 | 0.0013 |
| 11.81 to 13.12 | 0.0800 | 0.0000 | 0.0762 | 0.0004 | 0.0001 | 0.0000 | 0.0031 | 0.0000 | 0.0001 |
| 13.12 to 14.44 | 0.0800 | 0.0000 | 0.0739 | 0.0002 | 0.0016 | 0.0001 | 0.0040 | 0.0001 | 0.0001 |
| 14.44 to 15.75 | 0.1200 | 0.0000 | 0.1077 | 0.0003 | 0.0085 | 0.0017 | 0.0016 | 0.0002 | 0.0001 |
| 15.75 to 17.06 | 0.0597 | 0.0000 | 0.0547 | 0.0000 | 0.0000 | 0.0007 | 0.0000 | 0.0041 | 0.0000 |
| 17.06 to 18.37 | 0.1803 | 0.0001 | 0.1612 | 0.0001 | 0.0001 | 0.0031 | 0.0002 | 0.0154 | 0.0001 |
| 18.37 to 19.68 | 0.1400 | 0.0047 | 0.1211 | 0.0001 | 0.0004 | 0.0075 | 0.0033 | 0.0028 | 0.0001 |
| 19.68 to 21.00 | 0.0600 | 0.0000 | 0.0455 | 0.0001 | 0.0005 | 0.0134 | 0.0002 | 0.0002 | 0.0000 |
| 21.00 to 22.31 | 0.0253 | 0.0000 | 0.0174 | 0.0000 | 0.0043 | 0.0001 | 0.0034 | 0.0000 | 0.0000 |
| 22.31 to 23.62 | 0.0347 | 0.0000 | 0.0141 | 0.0001 | 0.0197 | 0.0002 | 0.0005 | 0.0000 | 0.0000 |
| 23.62 to 24.93 | 0.0200 | 0.0000 | 0.0078 | 0.0000 | 0.0120 | 0.0001 | 0.0000 | 0.0000 | 0.0000 |
| 27.56 to 28.87 | 0.0200 | 0.0000 | 0.0200 | 0.0000 | 0.0000 | 0.0000 | 0.0000 | 0.0000 | 0.0000 |
| 36.74 to 38.06 | 0.0200 | 0.0157 | 0.0043 | 0.0000 | 0.0000 | 0.0000 | 0.0000 | 0.0000 | 0.0000 |
| 38.06 to 39.37 | 0.0400 | 0.0312 | 0.0088 | 0.0000 | 0.0000 | 0.0000 | 0.0000 | 0.0000 | 0.0000 |

#### Heat capacity and entropy

With x = hν/kT, a mode adds k·x²eˣ/(eˣ − 1)² to the heat capacity, k[x/(eˣ − 1) − ln(1 − e⁻ˣ)] to the entropy, and hν/2 + kT ln(1 − e⁻ˣ) to the free energy. These are averaged over the mesh, and given per atom. The mean square frequency is 141.26 THz², which corresponds to a Debye temperature of (h/k)·√(5⟨ν²⟩/3) = 736 K.

| T (K) | Free energy (meV) | Energy (meV) | Entropy (k) | Cv (k) | Cv (J/(g K)) |
| --- | --- | --- | --- | --- | --- |
| 0 | 56.80 | 56.80 | 0.0000 | 0.0000 | 0.0000 |
| 30 | 56.59 | 57.21 | 0.2414 | 0.4142 | 0.0794 |
| 40 | 56.32 | 57.64 | 0.3846 | 0.5864 | 0.1124 |
| 50 | 55.92 | 58.22 | 0.5324 | 0.7412 | 0.1421 |
| 75 | 54.38 | 60.18 | 0.8980 | 1.0737 | 0.2058 |
| 100 | 52.07 | 62.80 | 1.2456 | 1.3474 | 0.2583 |
| 125 | 49.03 | 65.95 | 1.5714 | 1.5744 | 0.3018 |
| 150 | 45.31 | 69.56 | 1.8758 | 1.7647 | 0.3382 |
| 200 | 36.02 | 77.83 | 2.4264 | 2.0608 | 0.3950 |
| 250 | 24.50 | 87.19 | 2.9103 | 2.2728 | 0.4356 |
| 300 | 11.02 | 97.33 | 3.3390 | 2.4258 | 0.4650 |
| 350 | −4.21 | 108.04 | 3.7217 | 2.5379 | 0.4865 |
| 400 | −21.00 | 119.16 | 4.0664 | 2.6217 | 0.5025 |
| 450 | −39.21 | 130.60 | 4.3790 | 2.6856 | 0.5148 |
| 500 | −58.70 | 142.29 | 4.6646 | 2.7352 | 0.5243 |
| 600 | −101.13 | 166.18 | 5.1700 | 2.8056 | 0.5378 |
| 700 | −147.60 | 190.57 | 5.6062 | 2.8518 | 0.5466 |
| 800 | −197.60 | 215.29 | 5.9892 | 2.8836 | 0.5527 |
| 900 | −250.70 | 240.24 | 6.3303 | 2.9064 | 0.5571 |
| 1000 | −306.60 | 265.36 | 6.6374 | 2.9231 | 0.5603 |

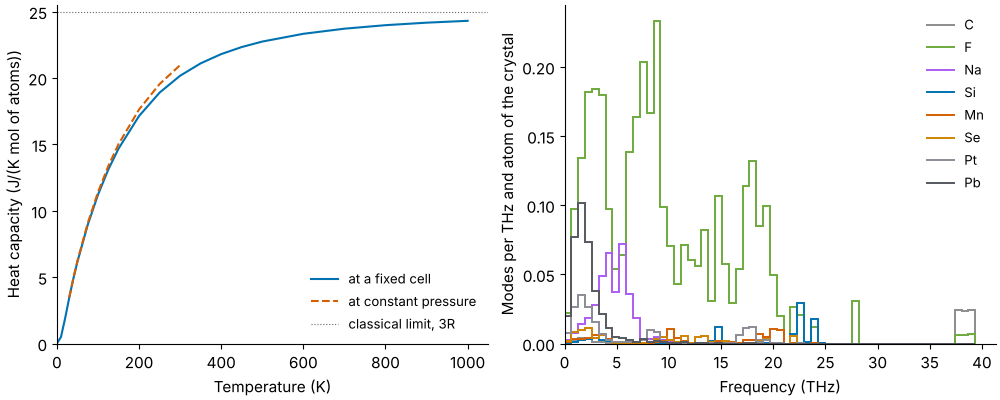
The lattice's heat capacity in S80 (left), and the density of the phonons from which it comes, divided among the elements by their shares of each mode's kinetic energy (right). The curve at constant pressure ends before the strain from warming passes 1.7% in the mean or 3% in one direction.

#### Stiffness

The cell was strained by ±0.6% in each of the six Voigt directions, with shears as engineering strains, and its atoms were relaxed each time. x, y and z are the Cartesian axes in which the conventional cell's unit vectors are a = (1.000, 0.000, 0.001), b = (−0.300, 0.954, 0.000), c = (−0.459, −0.313, 0.831). Stresses are in GPa, and positive in tension.

| Strain | xx | yy | zz | yz | xz | xy | Energy (meV/atom) | Largest shift (Å) |
| --- | --- | --- | --- | --- | --- | --- | --- | --- |
| +xx | 0.191 | 0.087 | 0.120 | −0.019 | −0.002 | 0.012 | 0.050 | 0.031 |
| −xx | −0.190 | −0.095 | −0.124 | 0.019 | 0.002 | −0.011 | 0.050 | 0.031 |
| +yy | 0.090 | 0.202 | 0.108 | −0.010 | −0.003 | 0.012 | 0.052 | 0.030 |
| −yy | −0.095 | −0.204 | −0.108 | 0.013 | 0.004 | −0.010 | 0.053 | 0.028 |
| +zz | 0.120 | 0.108 | 0.219 | 0.002 | 0.013 | 0.012 | 0.058 | 0.030 |
| −zz | −0.124 | −0.106 | −0.216 | −0.002 | −0.009 | −0.012 | 0.057 | 0.041 |
| +yz | −0.021 | −0.014 | 0.003 | 0.056 | 0.013 | −0.016 | 0.015 | 0.018 |
| −yz | 0.018 | 0.012 | −0.001 | −0.057 | −0.014 | 0.016 | 0.015 | 0.018 |
| +xz | −0.003 | −0.006 | 0.013 | 0.012 | 0.042 | −0.006 | 0.011 | 0.017 |
| −xz | 0.001 | 0.003 | −0.010 | −0.014 | −0.038 | 0.008 | 0.010 | 0.018 |
| +xy | 0.012 | 0.010 | 0.013 | −0.016 | −0.007 | 0.054 | 0.014 | 0.018 |
| −xy | −0.010 | −0.011 | −0.012 | 0.016 | 0.007 | −0.052 | 0.014 | 0.018 |

Each column of the stiffness is the difference between two such stresses over 0.012. So C₁₁ = (0.191 − (−0.190))/0.012 = 31.8 GPa. Making the matrix symmetric and giving it the relaxed structure's symmetry changes no entry by more than 0.2 GPa.

| C (GPa) | xx | yy | zz | yz | xz | xy |
| --- | --- | --- | --- | --- | --- | --- |
| xx | 31.8 | 15.3 | 20.3 | −3.2 | −0.3 | 1.9 |
| yy | 15.3 | 33.9 | 17.9 | −2.0 | −0.6 | 1.8 |
| zz | 20.3 | 17.9 | 36.2 | 0.3 | 1.8 | 2.0 |
| yz | −3.2 | −2.0 | 0.3 | 9.4 | 2.2 | −2.6 |
| xz | −0.3 | −0.6 | 1.8 | 2.2 | 6.7 | −1.1 |
| xy | 1.9 | 1.8 | 2.0 | −2.6 | −1.1 | 8.9 |

Its least eigenvalue is 5.3 GPa, so it resists every strain. Its inverse is the compliance S, and one over the sum of S's upper left nine entries is the static bulk modulus under even pressure, 22.3 GPa.

#### Grüneisen parameters

The force constants were calculated again in each of the twelve strained cells. A mode with eigenvector e and angular frequency ω then has γᵢ = −⟨e|∂D/∂εᵢ|e⟩/(2ω²) = −∂ln ω/∂εᵢ, where D is the dynamical matrix, and its volume parameter is the mean of γ along x, y and z. The optical modes at Γ are these. Modes within 0.005 THz share their mean. No separate long-range electric term is added to the phonons, so the splitting of longitudinal from transverse optical modes is missing at Γ and rough near it.

| Mode | THz | Mostly | γ xx | γ yy | γ zz | γ volume |
| --- | --- | --- | --- | --- | --- | --- |
| 4 | 0.73 | F 55% | 4.62 | −2.88 | −8.00 | −2.09 |
| 5 | 0.95 | F 72% | 1.78 | 0.32 | 0.32 | 0.81 |
| 6 | 1.11 | Pb 59% | 1.06 | 0.74 | −0.33 | 0.49 |
| 7 | 1.16 | F 52% | −0.39 | −1.45 | −1.12 | −0.99 |
| 8 | 1.24 | Pb 44% | 1.07 | 1.64 | −0.10 | 0.87 |
| 9 | 1.27 | F 53% | 0.64 | −0.82 | −2.06 | −0.75 |
| 10 | 1.31 | F 44% | 1.02 | 1.85 | 0.40 | 1.09 |
| 11 | 1.38 | Pb 51% | −1.31 | −0.93 | 1.18 | −0.35 |
| 12 | 1.46 | F 42% | 1.07 | 0.81 | 1.28 | 1.06 |
| 13 | 1.49 | Pb 43% | 0.23 | −0.34 | 2.14 | 0.67 |
| 14 | 1.53 | F 50% | −0.23 | −0.37 | 1.63 | 0.34 |
| 15 | 1.65 | F 44% | 0.82 | 0.88 | −1.50 | 0.06 |
| 16 | 1.73 | Pb 43% | 0.87 | 0.31 | −0.52 | 0.22 |
| 17 | 1.79 | F 45% | 2.32 | 2.02 | 1.52 | 1.95 |
| 18 | 1.81 | F 49% | 1.50 | 0.40 | 1.55 | 1.15 |
| 19 | 1.89 | F 48% | −0.86 | 0.24 | −0.69 | −0.44 |
| 20 | 1.93 | F 40% | 1.28 | 1.58 | 2.06 | 1.64 |
| 21 | 1.98 | F 46% | 0.61 | 1.23 | 1.65 | 1.17 |
| 22 | 2.07 | F 54% | 0.60 | 1.16 | 0.43 | 0.73 |
| 23 | 2.15 | F 48% | 1.64 | 1.43 | 1.61 | 1.56 |
| 24 | 2.20 | F 72% | 2.32 | 2.69 | 1.10 | 2.03 |
| 25 | 2.25 | F 57% | 1.65 | 1.91 | 1.54 | 1.70 |
| 26 | 2.30 | F 62% | 2.52 | 3.14 | 1.09 | 2.25 |
| 27 | 2.44 | F 69% | 1.38 | 1.62 | 1.33 | 1.45 |
| 28 | 2.48 | F 62% | 1.29 | 2.02 | 1.61 | 1.64 |
| 29 | 2.55 | F 67% | 1.95 | 1.99 | 2.76 | 2.23 |
| 30 | 2.59 | F 65% | 0.87 | 2.09 | 1.49 | 1.48 |
| 31 | 2.66 | F 68% | 1.30 | 2.51 | 1.51 | 1.77 |
| 32 | 2.78 | F 60% | 0.42 | 1.53 | 1.63 | 1.19 |
| 33 | 2.88 | F 73% | 1.06 | 1.78 | 1.13 | 1.33 |
| 34 | 2.95 | F 63% | 1.26 | 2.06 | 1.03 | 1.45 |
| 35 | 2.98 | F 65% | 1.42 | 2.21 | 2.12 | 1.92 |
| 36 | 3.01 | F 59% | 0.99 | 1.43 | 0.78 | 1.07 |
| 37 | 3.11 | F 68% | 0.70 | 1.07 | 0.89 | 0.89 |
| 38 | 3.15 | F 45% | 1.67 | −0.07 | 0.73 | 0.78 |
| 39 | 3.19 | F 72% | 0.78 | 0.67 | 0.89 | 0.78 |
| 40 | 3.28 | F 74% | 1.78 | 1.44 | 1.12 | 1.45 |
| 41 | 3.37 | F 55% | 1.83 | 0.19 | 0.67 | 0.90 |
| 42 | 3.44 | F 65% | 0.60 | 1.28 | 1.26 | 1.05 |
| 43 | 3.50 | F 61% | 1.97 | 0.47 | 0.55 | 1.00 |
| 44 | 3.58 | F 70% | 0.95 | 1.34 | 2.36 | 1.55 |
| 45 | 3.61 | F 65% | 0.98 | 1.38 | 1.89 | 1.41 |
| 46 | 3.75 | F 66% | −0.16 | 0.88 | 1.24 | 0.65 |
| 47 | 3.81 | F 49% | 1.16 | 1.68 | 1.89 | 1.57 |
| 48 | 3.88 | F 77% | 1.71 | 2.18 | 1.89 | 1.93 |
| 49 | 3.95 | F 62% | 2.32 | 1.34 | 1.07 | 1.58 |
| 50 | 4.07 | F 66% | 1.72 | 1.23 | 1.27 | 1.41 |
| 51 | 4.15 | F 51% | 0.13 | 2.50 | 1.30 | 1.31 |
| 52 | 4.27 | F 53% | 1.94 | 1.54 | 1.65 | 1.71 |
| 53 | 4.39 | Na 51% | 0.69 | 0.41 | 0.95 | 0.68 |
| 54 | 4.51 | F 51% | 1.07 | 0.31 | 0.70 | 0.69 |
| 55 | 4.58 | F 49% | 0.10 | 0.97 | 1.56 | 0.88 |
| 56 | 4.68 | F 68% | 0.82 | 0.91 | 0.89 | 0.87 |
| 57 | 5.14 | F 66% | 1.51 | 1.29 | 0.50 | 1.10 |
| 58 | 5.26 | Na 58% | 1.47 | 0.62 | 0.12 | 0.74 |
| 59 | 5.33 | F 71% | 1.20 | 0.97 | 0.75 | 0.97 |
| 60 | 5.44 | Na 61% | 2.04 | 1.10 | 1.76 | 1.63 |
| 61 | 5.63 | Na 52% | 1.16 | 1.35 | 0.86 | 1.13 |
| 62 | 5.78 | Na 73% | 1.35 | 1.26 | 2.00 | 1.54 |
| 63 | 6.03 | F 94% | 0.48 | 0.51 | 0.31 | 0.43 |
| 64 | 6.11 | Na 64% | 0.96 | 0.32 | 2.80 | 1.36 |
| 65 | 6.23 | F 73% | 0.36 | 0.81 | 0.36 | 0.51 |
| 66 | 6.33 | F 91% | 0.26 | 0.06 | 0.40 | 0.24 |
| 67 | 6.46 | F 88% | 0.57 | 0.42 | 0.64 | 0.54 |
| 68 | 6.54 | F 96% | 0.72 | 0.35 | 0.29 | 0.45 |
| 69 | 6.69 | F 86% | 0.76 | 0.86 | 0.64 | 0.76 |
| 70 | 6.78 | F 93% | 0.64 | 0.42 | 0.80 | 0.62 |
| 71 | 6.83 | F 96% | 0.38 | 0.46 | 0.67 | 0.50 |
| 72 | 6.91 | F 95% | 0.32 | 0.23 | 0.74 | 0.43 |
| 73 | 6.97 | F 58% | 1.02 | 1.36 | 0.57 | 0.98 |
| 74 | 7.03 | F 97% | 0.47 | 0.61 | 0.64 | 0.57 |
| 75 | 7.22 | F 96% | 0.58 | 0.39 | 0.81 | 0.59 |
| 76 | 7.32 | F 94% | 0.51 | 0.45 | 0.67 | 0.54 |
| 77 | 7.41 | F 97% | 0.29 | 0.61 | 0.57 | 0.49 |
| 78 | 7.64 | F 91% | 0.71 | −0.02 | 0.00 | 0.23 |
| 79 | 7.65 | F 97% | 0.33 | 0.56 | 0.23 | 0.37 |
| 80 | 7.75 | F 97% | 0.29 | 0.42 | 0.47 | 0.39 |
| 81 | 7.79 | F 96% | 0.46 | 0.62 | 0.63 | 0.57 |
| 82 | 7.90 | F 96% | 0.71 | 0.66 | 0.60 | 0.66 |
| 83 | 7.95 | F 93% | 0.34 | 0.43 | 0.26 | 0.34 |
| 84 | 8.07 | F 88% | 0.34 | 0.39 | 0.19 | 0.31 |
| 85 | 8.28 | F 91% | 0.42 | 0.20 | 0.28 | 0.30 |
| 86 | 8.33 | F 89% | 0.65 | 0.54 | 0.43 | 0.54 |
| 87 | 8.39 | F 89% | 0.55 | 0.43 | 0.55 | 0.51 |
| 88 | 8.58 | F 89% | 1.05 | 0.99 | 0.63 | 0.89 |
| 89 | 8.60 | F 91% | 0.85 | 0.46 | 0.50 | 0.60 |
| 90 | 8.67 | F 92% | 0.71 | 0.48 | 0.62 | 0.60 |
| 91 | 8.75 | F 95% | 0.62 | 0.44 | 0.40 | 0.48 |
| 92 | 8.85 | F 92% | 0.56 | 0.31 | 0.51 | 0.46 |
| 93 | 8.91 | F 89% | 0.76 | 0.73 | 0.69 | 0.73 |
| 94 | 8.98 | F 93% | 0.24 | 0.11 | 0.48 | 0.28 |
| 95 | 9.10 | F 95% | 0.17 | −0.17 | 0.23 | 0.08 |
| 96 | 9.16 | F 94% | 0.53 | 0.06 | 0.65 | 0.42 |
| 97 | 9.34 | F 94% | 0.64 | 0.57 | 0.88 | 0.70 |
| 98 | 9.46 | F 90% | 0.45 | 0.51 | 0.39 | 0.45 |
| 99 | 9.62 | F 84% | 0.27 | 0.15 | 0.46 | 0.30 |
| 100 | 9.98 | F 80% | 0.54 | 0.56 | 0.33 | 0.48 |
| 101 | 10.16 | F 81% | 0.56 | 0.54 | 0.30 | 0.47 |
| 102 | 10.17 | F 84% | 0.01 | 0.19 | 0.36 | 0.19 |
| 103 | 10.65 | F 89% | 0.32 | 0.08 | 0.49 | 0.30 |
| 104 | 11.20 | F 85% | 0.43 | 0.17 | 0.84 | 0.48 |
| 105 | 11.45 | F 86% | 0.35 | 0.07 | 0.35 | 0.26 |
| 106 | 11.65 | F 95% | 0.51 | 0.06 | 0.40 | 0.33 |
| 107 | 12.18 | F 100% | 0.19 | 0.27 | 0.22 | 0.22 |
| 108 | 12.26 | F 98% | 0.23 | 0.26 | 0.21 | 0.23 |
| 109 | 12.56 | F 81% | 0.03 | 0.17 | 0.24 | 0.15 |
| 110 | 12.74 | F 99% | 0.39 | 0.24 | 0.17 | 0.27 |
| 111 | 13.23 | F 100% | 0.13 | 0.21 | 0.03 | 0.12 |
| 112 | 13.45 | F 100% | 0.05 | 0.07 | 0.18 | 0.10 |
| 113 | 13.52 | F 78% | −0.43 | −0.18 | −0.31 | −0.31 |
| 114 | 14.19 | F 92% | −0.02 | 0.35 | 0.32 | 0.22 |
| 115 | 14.53 | F 82% | −0.02 | 0.16 | 0.09 | 0.08 |
| 116 | 14.79 | F 87% | 0.28 | 0.13 | 0.20 | 0.20 |
| 117 | 14.96 | F 87% | 0.17 | 0.08 | −0.02 | 0.08 |
| 118 | 14.99 | F 90% | 0.39 | 0.58 | 0.32 | 0.43 |
| 119 | 15.20 | F 95% | 0.21 | 0.33 | 0.26 | 0.27 |
| 120 | 15.36 | F 97% | 0.17 | 0.23 | 0.26 | 0.22 |
| 121 | 15.88 | F 95% | 0.48 | 0.21 | 0.54 | 0.41 |
| 122 | 16.68 | F 91% | 0.60 | −0.04 | −0.08 | 0.16 |
| 123 | 16.97 | F 87% | 0.31 | 0.25 | 0.44 | 0.33 |
| 124 | 17.20 | F 87% | 0.00 | 0.12 | 0.14 | 0.09 |
| 125 | 17.35 | F 85% | −0.01 | 0.27 | 0.28 | 0.18 |
| 126 | 17.51 | F 94% | 0.14 | 0.21 | 0.17 | 0.17 |
| 127 | 17.63 | F 89% | 0.03 | 0.10 | 0.22 | 0.12 |
| 128 | 17.67 | F 85% | 0.06 | 0.23 | 0.35 | 0.21 |
| 129 | 17.81 | F 89% | 0.28 | 0.20 | 0.40 | 0.29 |
| 130 | 17.93 | F 92% | 0.08 | 0.10 | 0.24 | 0.14 |
| 131 | 18.10 | F 96% | 0.25 | 0.20 | 0.13 | 0.19 |
| 132 | 18.18 | F 87% | 0.18 | 0.16 | 0.09 | 0.14 |
| 133 | 18.46 | F 97% | 0.14 | 0.15 | 0.23 | 0.17 |
| 134 | 18.73 | F 67% | −0.10 | −0.18 | 0.22 | −0.02 |
| 135 | 18.93 | F 85% | −0.39 | −0.30 | −0.03 | −0.24 |
| 136 | 18.99 | F 91% | −0.05 | 0.04 | 0.01 | 0.00 |
| 137 | 19.13 | F 87% | −0.15 | −0.04 | 0.04 | −0.05 |
| 138 | 19.15 | F 88% | −0.17 | −0.10 | 0.00 | −0.09 |
| 139 | 19.21 | F 91% | 0.04 | −0.01 | 0.10 | 0.04 |
| 140 | 19.90 | F 66% | 0.00 | 0.16 | 0.22 | 0.13 |
| 141 | 20.16 | F 98% | 0.15 | 0.26 | 0.12 | 0.18 |
| 142 | 20.43 | F 66% | 0.40 | 0.23 | 0.21 | 0.28 |
| 143 | 22.08 | F 71% | −0.22 | 0.03 | 0.05 | −0.05 |
| 144 | 22.20 | Si 50% | 0.01 | −0.07 | −0.03 | −0.03 |
| 145 | 22.70 | Si 56% | 0.20 | 0.02 | 0.10 | 0.11 |
| 146 | 23.89 | Si 60% | 0.31 | 0.29 | 0.12 | 0.24 |
| 147 | 27.62 | F 100% | 0.06 | 0.04 | 0.01 | 0.03 |
| 148 | 37.84 | C 78% | 0.04 | 0.05 | −0.02 | 0.02 |
| 149 | 38.53 | C 78% | −0.01 | 0.01 | 0.06 | 0.02 |
| 150 | 39.14 | C 78% | 0.00 | −0.01 | −0.03 | −0.01 |

Over the whole mesh, with the branches numbered by frequency at each wave vector:

| Branch | Range (THz) | Mean γ | Its standard deviation | Heat capacity at 300 K (k) | Mostly |
| --- | --- | --- | --- | --- | --- |
| 1 | 0.12i to 0.66 | −3.17 | 3.99 | 0.986 | F 41% |
| 2 | 0.13 to 0.75 | −0.66 | 1.94 | 0.999 | F 37% |
| 3 | 0.30 to 0.85 | −1.30 | 2.26 | 0.999 | F 42% |
| 4 | 0.73 to 0.95 | −0.54 | 1.52 | 0.998 | F 46% |
| 5 | 0.82 to 1.03 | −0.26 | 1.00 | 0.998 | F 47% |
| 6 | 0.94 to 1.11 | −0.34 | 0.92 | 0.998 | F 45% |
| 7 | 1.03 to 1.16 | 0.11 | 0.71 | 0.997 | F 42% |
| 8 | 1.12 to 1.23 | 0.61 | 0.64 | 0.997 | F 44% |
| 9 | 1.18 to 1.33 | 0.59 | 0.50 | 0.997 | Pb 41% |
| 10 | 1.27 to 1.39 | 0.58 | 0.60 | 0.996 | F 42% |
| 11 | 1.32 to 1.44 | 0.66 | 0.54 | 0.996 | F 41% |
| 12 | 1.38 to 1.51 | 0.70 | 0.48 | 0.996 | F 40% |
| 13 | 1.46 to 1.57 | 0.89 | 0.42 | 0.995 | F 40% |
| 14 | 1.51 to 1.65 | 0.99 | 0.45 | 0.995 | F 42% |
| 15 | 1.58 to 1.70 | 0.85 | 0.58 | 0.994 | F 46% |
| 16 | 1.67 to 1.77 | 0.89 | 0.46 | 0.994 | F 45% |
| 17 | 1.71 to 1.84 | 0.87 | 0.58 | 0.993 | F 47% |
| 18 | 1.78 to 1.92 | 1.21 | 0.44 | 0.993 | F 47% |
| 19 | 1.87 to 1.97 | 1.33 | 0.43 | 0.992 | F 49% |
| 20 | 1.93 to 2.05 | 1.23 | 0.45 | 0.992 | F 50% |
| 21 | 1.98 to 2.12 | 1.35 | 0.44 | 0.991 | F 49% |
| 22 | 2.07 to 2.17 | 1.25 | 0.36 | 0.991 | F 51% |
| 23 | 2.12 to 2.22 | 1.44 | 0.43 | 0.990 | F 54% |
| 24 | 2.18 to 2.28 | 1.75 | 0.47 | 0.989 | F 56% |
| 25 | 2.24 to 2.33 | 1.53 | 0.42 | 0.989 | F 57% |
| 26 | 2.28 to 2.39 | 1.53 | 0.43 | 0.988 | F 59% |
| 27 | 2.37 to 2.48 | 1.43 | 0.45 | 0.988 | F 62% |
| 28 | 2.43 to 2.56 | 1.44 | 0.45 | 0.987 | F 63% |
| 29 | 2.49 to 2.60 | 1.40 | 0.39 | 0.986 | F 60% |
| 30 | 2.56 to 2.66 | 1.49 | 0.37 | 0.986 | F 60% |
| 31 | 2.61 to 2.74 | 1.50 | 0.31 | 0.985 | F 62% |
| 32 | 2.67 to 2.80 | 1.63 | 0.29 | 0.984 | F 65% |
| 33 | 2.75 to 2.88 | 1.41 | 0.30 | 0.983 | F 68% |
| 34 | 2.81 to 2.95 | 1.33 | 0.28 | 0.982 | F 64% |
| 35 | 2.88 to 3.02 | 1.32 | 0.27 | 0.982 | F 65% |
| 36 | 2.98 to 3.08 | 1.23 | 0.36 | 0.981 | F 68% |
| 37 | 3.05 to 3.15 | 1.16 | 0.38 | 0.980 | F 68% |
| 38 | 3.13 to 3.24 | 1.32 | 0.24 | 0.979 | F 66% |
| 39 | 3.19 to 3.31 | 1.26 | 0.25 | 0.978 | F 64% |
| 40 | 3.25 to 3.36 | 1.25 | 0.32 | 0.977 | F 67% |
| 41 | 3.32 to 3.44 | 1.22 | 0.23 | 0.976 | F 62% |
| 42 | 3.38 to 3.50 | 1.04 | 0.27 | 0.975 | F 62% |
| 43 | 3.46 to 3.57 | 1.12 | 0.22 | 0.974 | F 64% |
| 44 | 3.54 to 3.66 | 1.32 | 0.25 | 0.973 | F 69% |
| 45 | 3.60 to 3.72 | 1.46 | 0.27 | 0.972 | F 66% |
| 46 | 3.69 to 3.82 | 1.43 | 0.27 | 0.970 | F 71% |
| 47 | 3.78 to 3.89 | 1.49 | 0.20 | 0.969 | F 68% |
| 48 | 3.85 to 3.95 | 1.32 | 0.22 | 0.968 | F 64% |
| 49 | 3.92 to 4.01 | 1.40 | 0.18 | 0.967 | F 62% |
| 50 | 4.01 to 4.13 | 1.32 | 0.19 | 0.966 | F 58% |
| 51 | 4.13 to 4.26 | 1.42 | 0.28 | 0.963 | F 54% |
| 52 | 4.24 to 4.46 | 1.46 | 0.24 | 0.961 | F 51% |
| 53 | 4.40 to 4.50 | 0.77 | 0.37 | 0.959 | F 47% |
| 54 | 4.47 to 4.63 | 0.47 | 0.36 | 0.957 | Na 47% |
| 55 | 4.53 to 4.72 | 0.69 | 0.36 | 0.955 | F 52% |
| 56 | 4.68 to 4.86 | 1.18 | 0.17 | 0.953 | F 56% |
| 57 | 5.06 to 5.23 | 0.80 | 0.18 | 0.946 | F 57% |
| 58 | 5.18 to 5.31 | 0.94 | 0.11 | 0.943 | F 61% |
| 59 | 5.30 to 5.43 | 1.10 | 0.12 | 0.941 | F 53% |
| 60 | 5.45 to 5.62 | 1.30 | 0.16 | 0.937 | Na 56% |
| 61 | 5.63 to 5.76 | 1.15 | 0.16 | 0.934 | Na 51% |
| 62 | 5.78 to 5.89 | 1.39 | 0.15 | 0.931 | Na 63% |
| 63 | 6.01 to 6.08 | 0.61 | 0.12 | 0.925 | F 80% |
| 64 | 6.10 to 6.18 | 1.15 | 0.12 | 0.923 | Na 52% |
| 65 | 6.21 to 6.33 | 0.64 | 0.11 | 0.920 | F 71% |
| 66 | 6.34 to 6.41 | 0.35 | 0.09 | 0.918 | F 88% |
| 67 | 6.39 to 6.51 | 0.45 | 0.05 | 0.916 | F 90% |
| 68 | 6.49 to 6.59 | 0.46 | 0.05 | 0.914 | F 93% |
| 69 | 6.62 to 6.70 | 0.66 | 0.08 | 0.911 | F 92% |
| 70 | 6.67 to 6.79 | 0.65 | 0.11 | 0.908 | F 91% |
| 71 | 6.76 to 6.85 | 0.71 | 0.12 | 0.907 | F 89% |
| 72 | 6.85 to 6.95 | 0.53 | 0.12 | 0.904 | F 86% |
| 73 | 6.92 to 7.07 | 0.50 | 0.11 | 0.902 | F 89% |
| 74 | 7.04 to 7.23 | 0.69 | 0.09 | 0.899 | F 81% |
| 75 | 7.22 to 7.28 | 0.67 | 0.05 | 0.895 | F 93% |
| 76 | 7.29 to 7.37 | 0.46 | 0.08 | 0.893 | F 97% |
| 77 | 7.35 to 7.42 | 0.48 | 0.07 | 0.891 | F 97% |
| 78 | 7.57 to 7.65 | 0.25 | 0.03 | 0.885 | F 95% |
| 79 | 7.63 to 7.74 | 0.31 | 0.06 | 0.883 | F 94% |
| 80 | 7.73 to 7.80 | 0.41 | 0.04 | 0.881 | F 95% |
| 81 | 7.79 to 7.86 | 0.44 | 0.07 | 0.879 | F 95% |
| 82 | 7.88 to 8.00 | 0.67 | 0.12 | 0.876 | F 95% |
| 83 | 7.96 to 8.04 | 0.54 | 0.14 | 0.874 | F 94% |
| 84 | 8.05 to 8.22 | 0.38 | 0.06 | 0.871 | F 89% |
| 85 | 8.23 to 8.33 | 0.37 | 0.05 | 0.865 | F 89% |
| 86 | 8.34 to 8.42 | 0.46 | 0.13 | 0.863 | F 90% |
| 87 | 8.39 to 8.53 | 0.55 | 0.15 | 0.861 | F 90% |
| 88 | 8.54 to 8.61 | 0.62 | 0.11 | 0.857 | F 91% |
| 89 | 8.57 to 8.66 | 0.65 | 0.09 | 0.856 | F 90% |
| 90 | 8.64 to 8.76 | 0.52 | 0.12 | 0.853 | F 92% |
| 91 | 8.72 to 8.84 | 0.49 | 0.14 | 0.851 | F 93% |
| 92 | 8.81 to 8.91 | 0.51 | 0.07 | 0.848 | F 92% |
| 93 | 8.91 to 9.00 | 0.37 | 0.09 | 0.845 | F 92% |
| 94 | 8.98 to 9.09 | 0.33 | 0.14 | 0.842 | F 93% |
| 95 | 9.08 to 9.16 | 0.33 | 0.16 | 0.840 | F 94% |
| 96 | 9.16 to 9.28 | 0.56 | 0.19 | 0.837 | F 92% |
| 97 | 9.25 to 9.45 | 0.53 | 0.15 | 0.834 | F 92% |
| 98 | 9.39 to 9.55 | 0.36 | 0.12 | 0.828 | F 91% |
| 99 | 9.63 to 9.88 | 0.54 | 0.15 | 0.819 | F 82% |
| 100 | 9.92 to 10.08 | 0.52 | 0.08 | 0.812 | F 84% |
| 101 | 10.16 to 10.22 | 0.13 | 0.06 | 0.805 | F 79% |
| 102 | 10.19 to 10.64 | 0.52 | 0.12 | 0.797 | F 86% |
| 103 | 10.64 to 10.82 | 0.33 | 0.04 | 0.787 | F 86% |
| 104 | 11.04 to 11.24 | 0.54 | 0.05 | 0.772 | F 88% |
| 105 | 11.44 to 11.55 | 0.29 | 0.03 | 0.760 | F 86% |
| 106 | 11.58 to 11.76 | 0.20 | 0.08 | 0.754 | F 92% |
| 107 | 12.17 to 12.20 | 0.22 | 0.01 | 0.736 | F 99% |
| 108 | 12.25 to 12.30 | 0.23 | 0.01 | 0.732 | F 98% |
| 109 | 12.56 to 12.63 | 0.19 | 0.02 | 0.720 | F 85% |
| 110 | 12.74 to 12.76 | 0.26 | 0.00 | 0.715 | F 99% |
| 111 | 13.23 to 13.23 | 0.13 | 0.00 | 0.697 | F 100% |
| 112 | 13.44 to 13.45 | 0.09 | 0.01 | 0.689 | F 100% |
| 113 | 13.49 to 13.96 | −0.31 | 0.05 | 0.683 | F 78% |
| 114 | 14.20 to 14.32 | 0.19 | 0.03 | 0.659 | F 92% |
| 115 | 14.53 to 14.61 | 0.06 | 0.01 | 0.649 | F 83% |
| 116 | 14.79 to 14.81 | 0.23 | 0.01 | 0.640 | F 87% |
| 117 | 14.95 to 14.99 | 0.14 | 0.04 | 0.633 | F 88% |
| 118 | 14.99 to 15.06 | 0.34 | 0.04 | 0.631 | F 91% |
| 119 | 15.16 to 15.29 | 0.28 | 0.03 | 0.624 | F 94% |
| 120 | 15.32 to 15.40 | 0.23 | 0.01 | 0.619 | F 95% |
| 121 | 15.85 to 15.98 | 0.42 | 0.01 | 0.598 | F 96% |
| 122 | 16.68 to 16.77 | 0.16 | 0.00 | 0.569 | F 91% |
| 123 | 16.96 to 17.06 | 0.32 | 0.03 | 0.558 | F 88% |
| 124 | 17.11 to 17.23 | 0.11 | 0.03 | 0.553 | F 87% |
| 125 | 17.35 to 17.49 | 0.18 | 0.02 | 0.544 | F 85% |
| 126 | 17.51 to 17.55 | 0.15 | 0.02 | 0.540 | F 96% |
| 127 | 17.57 to 17.68 | 0.21 | 0.04 | 0.536 | F 88% |
| 128 | 17.68 to 17.86 | 0.19 | 0.03 | 0.532 | F 89% |
| 129 | 17.76 to 17.92 | 0.19 | 0.05 | 0.528 | F 89% |
| 130 | 17.90 to 18.07 | 0.18 | 0.04 | 0.523 | F 91% |
| 131 | 18.07 to 18.18 | 0.19 | 0.02 | 0.519 | F 93% |
| 132 | 18.16 to 18.27 | 0.12 | 0.02 | 0.515 | F 87% |
| 133 | 18.44 to 18.47 | 0.17 | 0.01 | 0.507 | F 97% |
| 134 | 18.70 to 18.95 | −0.09 | 0.14 | 0.495 | F 73% |
| 135 | 18.93 to 18.99 | 0.01 | 0.07 | 0.488 | F 90% |
| 136 | 18.99 to 19.13 | −0.17 | 0.16 | 0.485 | F 86% |
| 137 | 19.11 to 19.16 | 0.00 | 0.04 | 0.483 | F 91% |
| 138 | 19.14 to 19.21 | −0.02 | 0.06 | 0.481 | F 89% |
| 139 | 19.21 to 19.68 | −0.06 | 0.09 | 0.476 | F 80% |
| 140 | 19.86 to 20.10 | 0.16 | 0.01 | 0.455 | F 66% |
| 141 | 20.16 to 20.21 | 0.17 | 0.01 | 0.448 | F 96% |
| 142 | 20.44 to 20.72 | 0.28 | 0.01 | 0.436 | F 65% |
| 143 | 22.07 to 22.17 | −0.05 | 0.01 | 0.386 | F 75% |
| 144 | 22.22 to 22.64 | −0.01 | 0.01 | 0.378 | Si 53% |
| 145 | 22.70 to 23.02 | 0.11 | 0.01 | 0.364 | Si 58% |
| 146 | 23.90 to 24.33 | 0.24 | 0.01 | 0.329 | Si 60% |
| 147 | 27.62 to 27.62 | 0.03 | 0.00 | 0.241 | F 100% |
| 148 | 37.84 to 38.04 | 0.02 | 0.01 | 0.086 | C 79% |
| 149 | 38.55 to 38.74 | 0.02 | 0.01 | 0.079 | C 78% |
| 150 | 39.15 to 39.36 | −0.01 | 0.00 | 0.074 | C 78% |

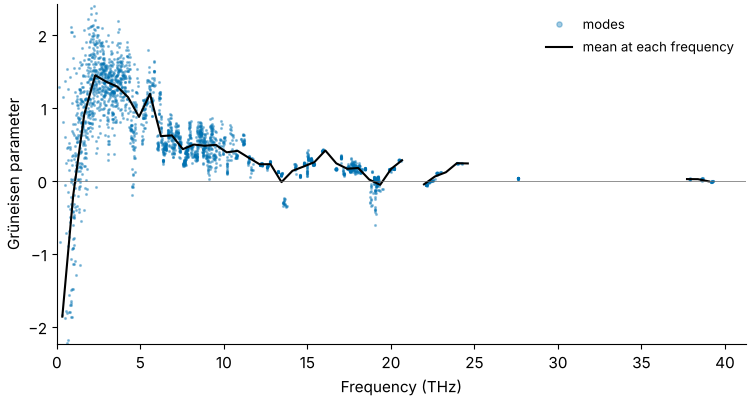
The volume Grüneisen parameters of 2,500 modes of S80 picked at random from the mesh, of which 23 lie outside the plot. A positive one softens as the crystal swells. Modes with a negative one hold 7.0% of the heat capacity at 300 K.

#### Expansion to first order

Warming at a fixed cell builds up a thermal pressure, positive in compression, whose slope with temperature is Σ c·γᵢ/V over the modes, where c is a mode's heat capacity. Letting the cell yield turns that into α = S·Σ c·γ/V. At 300 K, Cv = 2.4258 k per atom and V = 14.049 Å³ per atom, so Cv/V = 2.3840 MPa/K.

| Direction | γ, weighted by heat capacity | Thermal pressure's slope (MPa/K) | α (10⁻⁶/K) |
| --- | --- | --- | --- |
| xx | 0.713 | 1.700 | 25.92 |
| yy | 0.644 | 1.534 | 17.94 |
| zz | 0.612 | 1.459 | 30.20 |
| yz | −0.226 | −0.539 | −43.52 |
| xz | −0.359 | −0.857 | −137.93 |
| xy | −0.223 | −0.532 | −106.88 |

The first three add up to a volume coefficient of 74.1×10⁻⁶/K, and the shears are engineering strains. The tensor's principal values are −73.3, 43.3, 104.1×10⁻⁶/K. Zero-point motion alone swells the static cell by 0.95% in volume. The heat capacity at constant pressure adds T·V·α·C·α, which is 0.0959 k per atom at 300 K.

| T (K) | γ = αBV/Cv | α along a (10⁻⁶/K) | along b | along c | α volume | Volume over the static one (%) | Cp (J/(K mol of atoms)) |
| --- | --- | --- | --- | --- | --- | --- | --- |
| 30 | 0.786 | 8.17 | 20.11 | 35.19 | 14.35 | 0.962 | 3.466 |
| 40 | 0.896 | 10.59 | 26.41 | 41.96 | 23.17 | 0.981 | 4.915 |
| 50 | 0.939 | 12.60 | 31.10 | 47.40 | 30.70 | 1.008 | 6.223 |
| 75 | 0.939 | 16.51 | 38.32 | 56.96 | 44.47 | 1.103 | 9.049 |
| 100 | 0.899 | 19.31 | 42.18 | 62.89 | 53.40 | 1.226 | 11.394 |
| 125 | 0.856 | 21.30 | 44.48 | 66.80 | 59.43 | 1.368 | 13.355 |
| 150 | 0.818 | 22.69 | 45.97 | 69.55 | 63.66 | 1.522 | 15.012 |
| 200 | 0.759 | 24.37 | 47.71 | 73.14 | 69.01 | 1.855 | 17.627 |
| 250 | 0.719 | 25.28 | 48.67 | 75.32 | 72.12 | 2.208 | 19.542 |
| 300 | 0.692 | 25.81 | 49.25 | 76.74 | 74.06 | 2.574 | 20.966 |

Under 30 K the mesh is too coarse for the few modes that count. By 350 K the strain from warming has passed 1.7% in the mean or 3% in one direction, and a theory of first order gives no value.

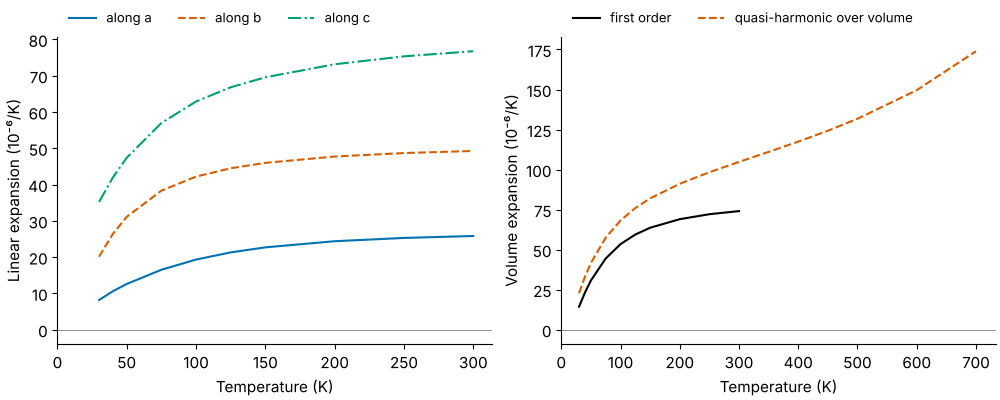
The coefficients of thermal expansion of S80, along the conventional cell's axes to first order (left) and of its volume (right). The first-order curves end before the strain from warming passes 1.7% in the mean or 3% in one direction. The quasi-harmonic curve ends where its least free energy leaves the volumes in the fit, or at 1,000 K.

#### The quasi-harmonic approximation over volume

At each of these volumes the cell's shape and the atoms were relaxed in the static potential, and the phonons were calculated again. Energies are in meV per atom, the static one being measured from the static minimum.

| Change (%) | Volume (Å³/atom) | Static energy | Static pressure (GPa) | Lowest mode (THz) | Mean (THz) | Phonons' free energy at 0 K | 300 K | 600 K | 900 K | In the fit |
| --- | --- | --- | --- | --- | --- | --- | --- | --- | --- | --- |
| −3.5 | 13.557 | 1.30 | 0.879 | 0.12i | 9.272 | 57.52 | 12.97 | −97.43 | −245.22 | yes |
| −2.0 | 13.768 | 0.41 | 0.476 | 0.12i | 9.222 | 57.21 | 12.17 | −98.94 | −247.45 | yes |
| −1.0 | 13.908 | 0.10 | 0.228 | 0.12i | 9.187 | 56.99 | 11.53 | −100.16 | −249.26 | yes |
| 0.0 | 14.049 | 0.00 | 0.000 | 0.11i | 9.156 | 56.80 | 11.02 | −101.12 | −250.69 | yes |
| 1.0 | 14.189 | 0.10 | −0.218 | 0.13i | 9.128 | 56.62 | 10.55 | −102.00 | −252.00 | yes |
| 2.0 | 14.329 | 0.38 | −0.418 | 0.12i | 9.095 | 56.42 | 9.85 | −103.35 | −254.00 | yes |
| 3.5 | 14.540 | 1.10 | −0.686 | 0.12i | 9.052 | 56.15 | 9.08 | −104.83 | −256.20 | yes |
| 5.0 | 14.751 | 2.17 | −0.921 | 0.13i | 9.012 | 55.91 | 8.21 | −106.49 | −258.68 | yes |
| 7.0 | 15.032 | 4.01 | −1.177 | 0.14i | 8.965 | 55.61 | 7.13 | −108.57 | −261.77 | yes |
| 9.5 | 15.383 | 6.85 | −1.395 | 0.17i | 8.918 | 55.32 | 5.86 | −111.04 | −265.44 | yes |

Modes that are imaginary or under 0.1 THz are left out of the sums, and take their entropy with them. So the fit uses the longest run of volumes round the static one in which a real lowest mode keeps a third of its frequency, the share that is left out changes by under 0.05%, the cell relaxed, and the results lie on smooth curves.

The static energy is fitted by a third-order Birch–Murnaghan curve, which gives the calculated pressures within 0.04 GPa, and the phonons' free energy by a parabola, which misses it at 300 K by at most 0.102 meV per atom. Their sum F is least at the equilibrium volume. There B = V·∂²F/∂V², α = (∂s/∂V)/B with s the entropy, and Cp = Cv + T·V·B·α².

| T (K) | Volume (Å³/atom) | B (GPa) | α volume (10⁻⁶/K) | The same to first order | Cp (J/(K mol of atoms)) |
| --- | --- | --- | --- | --- | --- |
| 0 | 14.1828 | 21.8 | 0.0 | 0.0 | 0.000 |
| 50 | 14.1956 | 21.4 | 41.7 | 30.7 | 6.253 |
| 75 | 14.2134 | 21.1 | 57.5 | 44.5 | 9.050 |
| 100 | 14.2358 | 20.8 | 68.2 | 53.4 | 11.362 |
| 125 | 14.2618 | 20.4 | 76.0 | 59.4 | 13.291 |
| 150 | 14.2901 | 20.1 | 82.0 | 63.7 | 14.917 |
| 200 | 14.3522 | 19.3 | 91.1 | 69.0 | 17.477 |
| 250 | 14.4202 | 18.6 | 98.3 | 72.1 | 19.346 |
| 300 | 14.4937 | 17.8 | 104.8 | 74.1 | 20.735 |
| 350 | 14.5723 | 17.0 | 111.0 | none | 21.796 |
| 400 | 14.6558 | 16.2 | 117.5 | none | 22.634 |
| 450 | 14.7444 | 15.4 | 124.3 | none | 23.322 |
| 500 | 14.8389 | 14.6 | 131.7 | none | 23.911 |
| 600 | 15.0485 | 12.9 | 149.6 | none | 24.926 |
| 700 | 15.2932 | 11.0 | 173.9 | none | 25.895 |

By 800 K the least free energy has left the volumes in the fit, and no value is given.

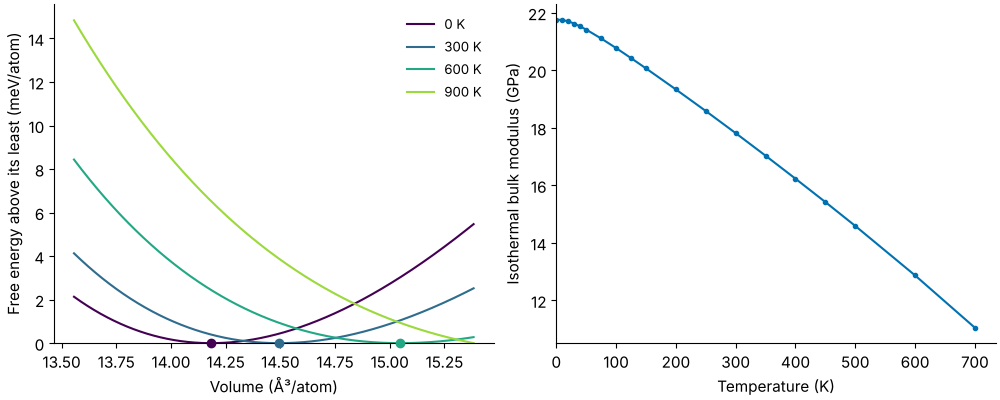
The fitted quasi-harmonic free energy of S80 against volume, each curve measured from its own lowest value, with a dot on each minimum that lies inside the range (left). The bulk modulus is the curvature at the minimum (right).

#### Error bars

The first-order calculation was repeated with a supercell of 1400 atoms, a mesh of 6×4×6 and strains of ±1.0%. Its lowest mode is 0.23i THz. At 300 K the two runs give the following.

| Run | α along a (10⁻⁶/K) | along b | along c | α volume | γ = αBV/Cv | Static B (GPa) | Cp (J/(K mol of atoms)) | Entropy (J/(K mol of atoms)) |
| --- | --- | --- | --- | --- | --- | --- | --- | --- |
| Main | 25.81 | 49.25 | 76.74 | 74.06 | 0.69 | 22.28 | 20.97 | 27.76 |
| Repeated | 14.26 | 54.34 | 82.92 | 85.39 | 0.80 | 22.33 | 21.01 | 27.78 |

The fit over volume was repeated without an outer volume.

| Fit | B (GPa) | α volume (10⁻⁶/K) |
| --- | --- | --- |
| All volumes | 17.81 | 104.78 |
| Without the smallest | 18.05 | 103.82 |
| Without the largest | 17.69 | 106.98 |

| Value | Source | Arithmetic | Change |
| --- | --- | --- | --- |
| Volume expansion, first order (10⁻⁶/K) | supercell, mesh and strain | 85.39 − 74.06 | 11.33 |
| Volume expansion, first order (10⁻⁶/K) | the two theories | 104.78 − 74.06 | 30.72 |
| Volume expansion, quasi-harmonic over volume (10⁻⁶/K) | the two theories | 74.06 − 104.78 | −30.72 |
| Volume expansion, quasi-harmonic over volume (10⁻⁶/K) | the fit's range | 106.98 − 104.78 | 2.20 |
| Grüneisen parameter, αBV/Cv | supercell, mesh and strain | 0.80 − 0.69 | 0.11 |
| Grüneisen parameter, αBV/Cv | the two theories | 30.72 × 0.0093, which is BV/Cv in 10⁶ K | 0.29 |
| Cp (J/(K mol of atoms)) | supercell, mesh and strain | 21.01 − 20.97 | 0.04 |
| Cp (J/(K mol of atoms)) | the expansion's bar | 2 × 32.74/220.66 × 0.80, which is Cp − Cv; 220.66 is the sum of the principal expansions without their signs | 0.24 |
| Vibrational entropy (J/(K mol of atoms)) | supercell, mesh and strain | 27.78 − 27.76 | 0.02 |
| Static bulk modulus (GPa) | supercell, mesh and strain | 22.33 − 22.28 | 0.05 |
| Bulk modulus, quasi-harmonic over volume (GPa) | the fit's range | 18.05 − 17.81 | 0.24 |

A value's bar is the root of the sum of the squares of its changes, and at least one in the last place that is printed.

### The polymorph's values

| At 300 K | Value | Error bar | The bar covers |
| --- | --- | --- | --- |
| Volume expansion, first order (10⁻⁶/K) | 74.1 | ±32.7 | supercell, mesh and strain; the two theories |
| Volume expansion, quasi-harmonic over volume (10⁻⁶/K) | 104.8 | ±30.8 | the two theories; the fit's range |
| Grüneisen parameter, αBV/Cv | 0.69 | ±0.31 | supercell, mesh and strain; the two theories |
| Cp (J/(K mol of atoms)) | 20.97 | ±0.24 | supercell, mesh and strain; the expansion's bar |
| Vibrational entropy (J/(K mol of atoms)) | 27.76 | ±0.02 | supercell, mesh and strain |
| Static bulk modulus (GPa) | 22.3 | ±0.1 | supercell, mesh and strain |
| Bulk modulus, quasi-harmonic over volume (GPa) | 17.8 | ±0.2 | the fit's range |
| Cp (J/(g K)) | 0.483 | ±0.006 | supercell, mesh and strain; the expansion's bar |
| Debye temperature of the hot limit, from the mean square frequency (K) | 736 | not calculated | nothing |

The linear expansion of S80 at 300 K, to first order and in 10⁻⁶/K, is:

| Run | Along a | Along b | Along c | Least principal value | Middle | Greatest |
| --- | --- | --- | --- | --- | --- | --- |
| Main | 25.8 | 49.3 | 76.7 | −73.3 | 43.3 | 104.1 |
| Repeated with other settings | 14.3 | 54.3 | 82.9 | −67.0 | 44.2 | 108.1 |

As a test, six supercells were drawn from the harmonic phonons' own distribution of displacements, with zero-point motion. This is the rms force that the harmonic constants miss in them, as a share of the whole, at the first of 100, 300 and 600 K where it passes 40%. The test's supercell is smaller than the phonons', and has harmonic constants of its own. A large share need not shift an element's mean frequency much.

| T (K) | All atoms of S80 | C | F | Na | Si | Mn | Se | Pt | Pb |
| --- | --- | --- | --- | --- | --- | --- | --- | --- | --- |
| 300 | 53% | 35% | 63% | 67% | 28% | 29% | 35% | 23% | 52% |

No bar covers anharmonicity beyond the quasi-harmonic level or the functional's error. With the force constants interpolated between the supercell's own wave vectors, S80 has imaginary modes down to 0.14i THz, which are left out of any sum that meets them. At q = (−1/19, 2/19, 2/19) in the conventional cell's reciprocal axes, interpolation gives 0.14i THz, and a supercell that holds that wave vector gives 0.20 THz. So that mode is an artefact of the interpolation. The potential has no spins, so magnetic order, its heat capacity and its coupling to the lattice are left out. In S80 53% of the rms force at 300 K isn't harmonic, so its values at that temperature and above are rough. No separate long-range electric term is added to the phonons, so the splitting of longitudinal from transverse optical modes is missing at Γ and rough near it. Values above room temperature assume that the phase survives.

## Inelastic neutron scattering of polymorph S80

The phonons here are calculated in the learned interatomic potential that was used for the structure search.

A neutron that creates a phonon loses that phonon's energy, so the scattering at each momentum transfer Q maps the spectrum. For one mode of angular frequency ω and eigenvector e, the strength is |Σ b·exp(−Q·U·Q/2)·(Q·e)/√m|²·(n + 1)·ħ/(2ω). Σ runs over the primitive cell's N atoms, b is the natural element's coherent scattering length in pymatgen's table, U the atom's mean square displacement, m its mass and n the mode's occupation. The dynamical matrix is taken at Q with the atoms' positions in its phases, so e already holds the phase factor through which the atoms interfere. S(Q, E) is the sum of the strengths in an energy bin, averaged over the directions of Q, and divided by N and by the bin's width. Modes under 0.1 THz are left out.

### Polymorph S80

The phonons are the learned potential's, from a supercell of 3050 atoms. In each of 40 shells of Q, 0.25 1/Å thick, 100 vectors were drawn at random. The table gives S(Q, E) in thousandths of fm² per meV and atom, averaged over ranges of Q in 1/Å. Empty rows are skipped. Below the optical modes the scattering comes from few of the vectors, and is the least sure. Warming fills the low modes, but its thermal factor also weakens every one-phonon line, so the warm spectrum can lie under the cold one at high energies.

| Energy (meV) | 20 K, Q 0 to 2 | 20 K, Q 2 to 4 | 20 K, Q 4 to 6 | 20 K, Q 6 to 8 | 20 K, Q 8 to 10 | 300 K, Q 2 to 10 |
| --- | --- | --- | --- | --- | --- | --- |
| 0.0 to 2.6 | 5.4 | 60.4 | 169.9 | 279.5 | 356.7 | 633.8 |
| 2.6 to 5.2 | 9.7 | 99.8 | 233.9 | 400.8 | 519.3 | 537.7 |
| 5.2 to 7.8 | 8.4 | 74.7 | 181.4 | 303.3 | 416.0 | 294.6 |
| 7.8 to 10.4 | 6.6 | 62.2 | 145.4 | 245.9 | 324.1 | 173.2 |
| 10.4 to 13.0 | 4.6 | 51.7 | 116.9 | 191.6 | 264.5 | 115.1 |
| 13.0 to 15.6 | 3.5 | 39.8 | 94.1 | 155.5 | 215.1 | 84.9 |
| 15.6 to 18.2 | 2.3 | 23.2 | 52.9 | 88.8 | 120.3 | 43.5 |
| 18.2 to 20.8 | 1.3 | 11.1 | 26.6 | 43.8 | 61.7 | 20.8 |
| 20.8 to 23.4 | 1.4 | 10.6 | 25.0 | 40.8 | 57.0 | 16.4 |
| 23.4 to 26.0 | 1.7 | 10.3 | 25.5 | 42.0 | 58.3 | 15.9 |
| 26.0 to 28.7 | 3.1 | 17.6 | 45.5 | 75.5 | 104.9 | 26.2 |
| 28.7 to 31.3 | 1.9 | 12.6 | 31.8 | 53.0 | 72.7 | 17.9 |
| 31.3 to 33.9 | 2.3 | 15.9 | 40.3 | 65.3 | 94.2 | 22.8 |
| 33.9 to 36.5 | 2.4 | 14.2 | 35.5 | 64.8 | 86.4 | 20.3 |
| 36.5 to 39.1 | 2.5 | 11.6 | 29.7 | 52.6 | 71.5 | 15.7 |
| 39.1 to 41.7 | 1.0 | 4.6 | 12.2 | 21.5 | 28.9 | 6.5 |
| 41.7 to 44.3 | 0.9 | 3.2 | 8.5 | 16.0 | 22.4 | 4.7 |
| 44.3 to 46.9 | 0.6 | 2.6 | 6.9 | 12.0 | 16.5 | 3.7 |
| 46.9 to 49.5 | 0.7 | 2.8 | 7.5 | 13.4 | 17.0 | 3.3 |
| 49.5 to 52.1 | 0.9 | 3.2 | 8.8 | 15.8 | 19.8 | 3.5 |
| 52.1 to 54.7 | 0.6 | 2.0 | 6.0 | 10.6 | 13.0 | 2.3 |
| 54.7 to 57.3 | 0.7 | 3.8 | 9.6 | 14.3 | 20.1 | 2.4 |
| 57.3 to 59.9 | 0.1 | 1.4 | 3.2 | 5.6 | 8.3 | 1.7 |
| 59.9 to 62.5 | 0.7 | 4.1 | 12.8 | 21.5 | 27.8 | 5.7 |
| 62.5 to 65.1 | 0.3 | 2.6 | 6.3 | 9.8 | 15.1 | 2.9 |
| 65.1 to 67.7 | 0.1 | 1.2 | 2.9 | 5.0 | 7.3 | 1.5 |
| 67.7 to 70.3 | 0.2 | 1.5 | 4.1 | 6.6 | 9.7 | 2.2 |
| 70.3 to 72.9 | 0.6 | 4.4 | 11.5 | 19.3 | 29.8 | 6.6 |
| 72.9 to 75.5 | 0.9 | 4.9 | 13.6 | 22.3 | 34.7 | 7.1 |
| 75.5 to 78.1 | 0.4 | 1.7 | 4.6 | 8.4 | 10.9 | 2.3 |
| 78.1 to 80.7 | 0.7 | 3.3 | 13.7 | 18.8 | 24.4 | 3.3 |
| 80.7 to 83.4 | 0.1 | 0.7 | 1.9 | 3.4 | 4.4 | 0.8 |
| 83.4 to 86.0 | 0.5 | 1.3 | 4.2 | 7.1 | 9.6 | 1.8 |
| 91.2 to 93.8 | 0.3 | 1.6 | 3.1 | 6.5 | 7.6 | 1.5 |
| 93.8 to 96.4 | 0.1 | 0.7 | 1.0 | 2.6 | 3.1 | 0.7 |
| 96.4 to 99.0 | 0.0 | 0.0 | 0.0 | 0.1 | 0.2 | 0.0 |
| 99.0 to 101.6 | 0.1 | 0.7 | 0.9 | 2.4 | 2.7 | 0.6 |
| 112.0 to 114.6 | 0.2 | 0.5 | 2.0 | 2.4 | 3.1 | 0.3 |
| 156.3 to 158.9 | 0.1 | 1.3 | 2.0 | 4.3 | 5.8 | 0.6 |
| 158.9 to 161.5 | 0.1 | 1.5 | 2.0 | 3.9 | 6.4 | 0.7 |
| 161.5 to 164.1 | 0.1 | 1.3 | 1.9 | 4.0 | 5.7 | 0.7 |

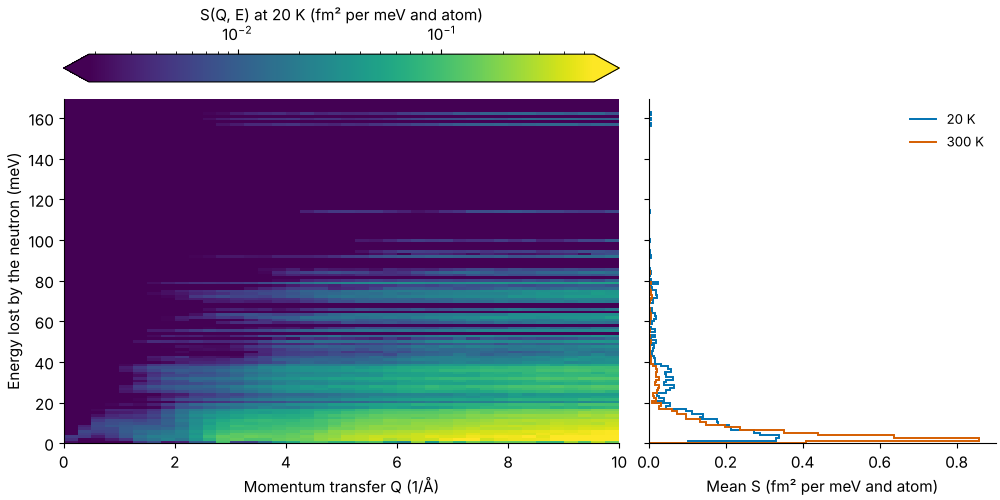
The coherent one-phonon scattering by a powder of S80 at 20 K (left, on a logarithmic scale), and its mean over Q from 2 to 10 1/Å at two temperatures (right). The speckle comes from sampling 100 vectors in each shell of Q.

These are the peaks of the mean spectrum at 20 K. A peak is a bin, 1.30 meV wide, that stands over three combined standard errors above the dip between it and any higher one. The search starts after the first bin that lies wholly above 0.1 THz, and at most the ten highest are listed. The spectrum is highest at 3.3 meV, with S = 0.3380 ±0.0058, but that bin doesn't pass this test, so the table omits it.

| Energy (meV) | THz | S (fm² per meV and atom) | Standard error of S over ten batches of directions |
| --- | --- | --- | --- |
| 13.7 | 3.31 | 0.1403 | ±0.0010 |
| 18.9 | 4.57 | 0.0548 | ±0.0009 |
| 21.5 | 5.20 | 0.0405 | ±0.0006 |
| 28.0 | 6.77 | 0.0652 | ±0.0007 |
| 31.9 | 7.72 | 0.0630 | ±0.0007 |
| 35.8 | 8.66 | 0.0569 | ±0.0008 |
| 61.9 | 14.96 | 0.0203 | ±0.0004 |
| 72.3 | 17.48 | 0.0205 | ±0.0004 |
| 74.9 | 18.11 | 0.0196 | ±0.0003 |
| 78.8 | 19.05 | 0.0250 | ±0.0002 |

### Limits

As a test, six supercells were drawn from the harmonic phonons' own distribution of displacements, with zero-point motion. This is the rms force that the harmonic constants miss in them, as a share of the whole, at the first of 100, 300 and 600 K where it passes 40%. The test's supercell is smaller than the phonons', and has harmonic constants of its own. A large share need not shift an element's mean frequency much.

| T (K) | All atoms of S80 | C | F | Na | Si | Mn | Se | Pt | Pb |
| --- | --- | --- | --- | --- | --- | --- | --- | --- | --- |
| 300 | 53% | 35% | 63% | 67% | 28% | 29% | 35% | 23% | 52% |

The bars cover the sampling alone. Incoherent scattering, absorption, scattering by several phonons and the modes' widths are left out, as is which Q and E an instrument can reach. With the force constants interpolated between the supercell's own wave vectors, S80 has imaginary modes down to 0.14i THz, which are left out of any sum that meets them. At q = (−1/19, 2/19, 2/19) in the conventional cell's reciprocal axes, interpolation gives 0.14i THz, and a supercell that holds that wave vector gives 0.20 THz. So that mode is an artefact of the interpolation. In S80 53% of the rms force at 300 K isn't harmonic, so its values at that temperature and above are rough. No separate long-range electric term is added to the phonons, so the splitting of longitudinal from transverse optical modes is missing at Γ and rough near it. The potential has no spins, and magnetic scattering is left out.

## Powder patterns and thermal motion of polymorph S80

DFT here is VASP in r²SCAN+rVV10.

The phonons here are calculated in the learned interatomic potential that was used for the structure search.

A powder pattern is how a laboratory would recognise the phase. The lines' places follow from the cell by Bragg's law, λ = 2d sin θ, and their strengths from the structure factor F = Σ f·exp(−2π² g·U·g)·exp(2πi g·r), summed over the atoms. Here g is the reciprocal vector of length 1/d, r an atom's place, U its tensor of mean square displacements, and f its scattering strength. For X-rays f starts at the atomic number and falls with sin θ/λ, and for neutrons it's a fixed length, which doesn't grow with the atomic number. Both come from standard tables for neutral, natural atoms. The wavelength is set to λ = 1.5406 Å (copper Kα₁) throughout.

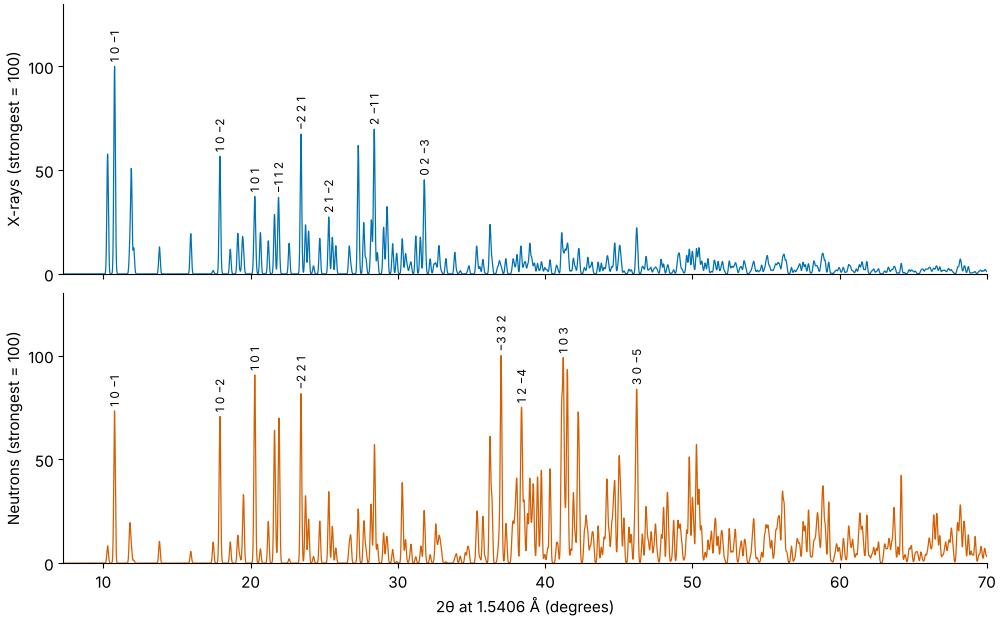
The calculated powder pattern of S80, for X-rays (top) and neutrons (bottom). Lines are given a full width of 0.12°, and some strong peaks are labelled, in the conventional cell of S80, by the reflection that adds the most at their top.

### Polymorph S80

DFT's static cell, in P1, has a = 9.269, b = 9.585 and c = 9.756 Å, with α = 99.5°, β = 117.4° and γ = 107.0°. The thermal strain comes from the learned potential's phonons in twelve strained cells. To first order it is the elastic compliance times Σ E·γ/V, where E is a mode's energy with its zero-point part, γ its Grüneisen tensor and V the volume. At 300 K that gives 0.86%, 1.58% and 2.58% along a, b and c. The cell then has a = 9.351, b = 9.737 and c = 10.007 Å, with α = 98.6°, β = 118.5° and γ = 108.7°, which is 2.5% larger in volume. The fractional coordinates are left as DFT's.

#### Thermal motion

An atom of mass m has U = Σ E·e·e*/(m·ω²), averaged over the mesh's wave vectors and summed over the branches, where E is a mode's energy with its zero-point part and e the atom's part of its eigenvector. These come from the learned potential's harmonic phonons, on a mesh of 8×6×6. A finite mesh misses a little of the longest waves' motion. At 300 K the distinct sites have the following, in Å², with B = 8π²U for the mean.

| Element and Wyckoff letter | x | y | z | Least U | Middle | Greatest | Mean U | B |
| --- | --- | --- | --- | --- | --- | --- | --- | --- |
| C a | 0.2367 | 0.4838 | 0.3818 | 0.0293 | 0.0415 | 0.0595 | 0.0435 | 3.43 |
| F a | 0.8947 | 0.0567 | 0.0062 | 0.0150 | 0.0318 | 0.0431 | 0.0300 | 2.37 |
| F a | 0.8452 | 0.3377 | 0.4450 | 0.0241 | 0.0284 | 0.0679 | 0.0401 | 3.17 |
| F a | 0.3970 | 0.6265 | 0.9539 | 0.0158 | 0.0214 | 0.0477 | 0.0283 | 2.24 |
| F a | 0.5624 | 0.9050 | 0.3867 | 0.0150 | 0.0311 | 0.0416 | 0.0292 | 2.31 |
| F a | 0.2288 | 0.4556 | 0.5062 | 0.0376 | 0.0478 | 0.0859 | 0.0571 | 4.51 |
| F a | 0.2035 | 0.9194 | 0.2278 | 0.0179 | 0.0350 | 0.0428 | 0.0319 | 2.52 |
| F a | 0.7774 | 0.2306 | 0.6549 | 0.0150 | 0.0230 | 0.0373 | 0.0251 | 1.98 |
| F a | 0.4338 | 0.3186 | 0.0886 | 0.0218 | 0.0377 | 0.0649 | 0.0415 | 3.27 |
| F a | 0.5502 | 0.4096 | 0.7153 | 0.0168 | 0.0314 | 0.0355 | 0.0279 | 2.20 |
| F a | 0.9129 | 0.8263 | 0.4910 | 0.0175 | 0.0350 | 0.0416 | 0.0314 | 2.48 |
| F a | 0.3496 | 0.8401 | 0.7469 | 0.0190 | 0.0322 | 0.0835 | 0.0449 | 3.54 |
| F a | 0.8989 | 0.7691 | 0.9063 | 0.0161 | 0.0297 | 0.1059 | 0.0506 | 3.99 |
| F a | 0.5854 | 0.6699 | 0.7179 | 0.0180 | 0.0419 | 0.0763 | 0.0454 | 3.58 |
| F a | 0.1675 | 0.8319 | 0.4495 | 0.0143 | 0.0340 | 0.0526 | 0.0337 | 2.66 |
| F a | 0.7105 | 0.2306 | 0.9079 | 0.0185 | 0.0313 | 0.0789 | 0.0429 | 3.39 |
| F a | 0.7638 | 0.4629 | 0.2043 | 0.0210 | 0.0465 | 0.0671 | 0.0449 | 3.54 |
| F a | 0.6125 | 0.9531 | 0.6963 | 0.0166 | 0.0352 | 0.0458 | 0.0325 | 2.57 |
| F a | 0.0412 | 0.6227 | 0.5441 | 0.0198 | 0.0305 | 0.0805 | 0.0436 | 3.44 |
| F a | 0.2220 | 0.0439 | 0.6872 | 0.0199 | 0.0285 | 0.0414 | 0.0299 | 2.36 |
| F a | 0.7026 | 0.6215 | 0.9724 | 0.0153 | 0.0315 | 0.0470 | 0.0313 | 2.47 |
| F a | 0.0715 | 0.4406 | 0.2538 | 0.0504 | 0.0536 | 0.1497 | 0.0845 | 6.68 |
| F a | 0.3157 | 0.4064 | 0.3396 | 0.0279 | 0.0545 | 0.1842 | 0.0889 | 7.02 |
| F a | 0.7046 | 0.8813 | 0.1956 | 0.0159 | 0.0248 | 0.0390 | 0.0266 | 2.10 |
| F a | 0.5608 | 0.6306 | 0.2817 | 0.0219 | 0.0271 | 0.0442 | 0.0311 | 2.45 |
| F a | 0.3891 | 0.9014 | 0.0590 | 0.0191 | 0.0310 | 0.0419 | 0.0307 | 2.42 |
| F a | 0.2374 | 0.6467 | 0.1195 | 0.0165 | 0.0295 | 0.0415 | 0.0292 | 2.30 |
| F a | 0.9392 | 0.0363 | 0.7405 | 0.0179 | 0.0248 | 0.0405 | 0.0277 | 2.19 |
| F a | 0.4791 | 0.2004 | 0.3185 | 0.0239 | 0.0333 | 0.0452 | 0.0342 | 2.70 |
| F a | 0.0579 | 0.3286 | 0.9584 | 0.0201 | 0.0265 | 0.0378 | 0.0281 | 2.22 |
| F a | 0.6283 | 0.1913 | 0.1638 | 0.0291 | 0.0418 | 0.0568 | 0.0426 | 3.36 |
| F a | 0.3288 | 0.6361 | 0.4241 | 0.0288 | 0.0581 | 0.1092 | 0.0654 | 5.16 |
| F a | 0.1652 | 0.3275 | 0.7189 | 0.0172 | 0.0202 | 0.0324 | 0.0232 | 1.84 |
| F a | 0.8715 | 0.5150 | 0.9043 | 0.0185 | 0.0261 | 0.0416 | 0.0287 | 2.27 |
| F a | 0.0878 | 0.8200 | 0.7783 | 0.0148 | 0.0271 | 0.0512 | 0.0310 | 2.45 |
| F a | 0.7511 | 0.5589 | 0.6460 | 0.0173 | 0.0342 | 0.0359 | 0.0291 | 2.30 |
| F a | 0.1569 | 0.1407 | 0.4123 | 0.0223 | 0.0276 | 0.0508 | 0.0336 | 2.65 |
| Na a | 0.4567 | 0.4029 | 0.8947 | 0.0179 | 0.0304 | 0.0561 | 0.0348 | 2.75 |
| Na a | 0.6928 | 0.7717 | 0.5618 | 0.0209 | 0.0314 | 0.0419 | 0.0314 | 2.48 |
| Na a | 0.0191 | 0.6734 | 0.1772 | 0.0239 | 0.0423 | 0.0550 | 0.0404 | 3.19 |
| Na a | 0.6176 | 0.8563 | 0.9228 | 0.0247 | 0.0291 | 0.0495 | 0.0344 | 2.72 |
| Si a | 0.7223 | 0.5869 | 0.8064 | 0.0135 | 0.0176 | 0.0257 | 0.0189 | 1.49 |
| Mn a | 0.1332 | 0.8294 | 0.6181 | 0.0134 | 0.0193 | 0.0234 | 0.0187 | 1.48 |
| Se a | 0.6452 | 0.3565 | 0.2808 | 0.0168 | 0.0196 | 0.0362 | 0.0242 | 1.91 |
| Pt a | 0.4760 | 0.7656 | 0.1699 | 0.0116 | 0.0192 | 0.0208 | 0.0172 | 1.36 |
| Pt a | 0.8325 | 0.1435 | 0.8306 | 0.0129 | 0.0169 | 0.0219 | 0.0172 | 1.36 |
| Pb a | 0.4002 | 0.0848 | 0.5001 | 0.0181 | 0.0218 | 0.0320 | 0.0240 | 1.89 |
| Pb a | 0.9569 | 0.1021 | 0.4898 | 0.0166 | 0.0215 | 0.0218 | 0.0200 | 1.58 |
| Pb a | 0.1811 | 0.0211 | 0.0304 | 0.0177 | 0.0217 | 0.0252 | 0.0215 | 1.70 |
| Pb a | 0.0552 | 0.5018 | 0.7795 | 0.0159 | 0.0181 | 0.0242 | 0.0194 | 1.53 |

| T (K) | Mean U of C | Mean U of F | Mean U of Na | Mean U of Si | Mean U of Mn | Mean U of Se | Mean U of Pt | Mean U of Pb |
| --- | --- | --- | --- | --- | --- | --- | --- | --- |
| 0 | 0.0047 | 0.0055 | 0.0059 | 0.0024 | 0.0019 | 0.0022 | 0.0013 | 0.0016 |
| 100 | 0.0156 | 0.0142 | 0.0132 | 0.0070 | 0.0067 | 0.0084 | 0.0059 | 0.0072 |
| 200 | 0.0294 | 0.0260 | 0.0240 | 0.0129 | 0.0126 | 0.0163 | 0.0115 | 0.0142 |
| 300 | 0.0435 | 0.0382 | 0.0352 | 0.0189 | 0.0187 | 0.0242 | 0.0172 | 0.0212 |
| 400 | 0.0575 | 0.0506 | 0.0466 | 0.0250 | 0.0248 | 0.0322 | 0.0229 | 0.0282 |
| 600 | 0.0858 | 0.0755 | 0.0696 | 0.0372 | 0.0370 | 0.0482 | 0.0343 | 0.0423 |
| 900 | 0.1283 | 0.1129 | 0.1042 | 0.0557 | 0.0555 | 0.0722 | 0.0515 | 0.0634 |

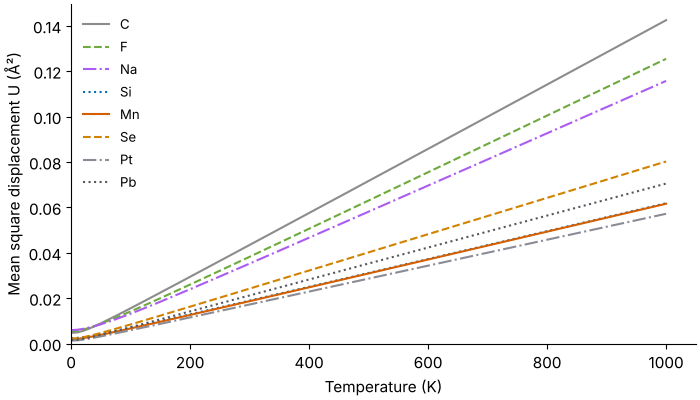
The harmonic mean square displacement along one direction in S80, averaged over directions and over each element's atoms. What remains at 0 K is zero-point motion.

#### The strongest X-ray line, worked through

For 1 0 −1, d = 8.2135 Å, so 2θ = 10.76° and sin θ/λ = 0.0609 per Å. Each element's sum is over its atoms in the calculated cell of 50, and holds their phases and thermal factors.

| Element | f (electrons) | Sum, real part | Imaginary part |
| --- | --- | --- | --- |
| C | 5.64 | 0.607 | −0.783 |
| F | 8.73 | 1.304 | −0.060 |
| Na | 10.41 | −0.043 | −1.412 |
| Si | 13.19 | 0.860 | −0.502 |
| Mn | 23.97 | −0.991 | −0.094 |
| Se | 32.96 | −0.654 | 0.747 |
| Pt | 76.44 | 0.652 | 0.945 |
| Pb | 80.22 | 0.251 | 1.408 |

Adding f times each sum gives |F| = 188.1 electrons. The line's strength is |F|² times the number of equivalent reflections, 2, times the Lorentz and polarisation factor (1 + cos²2θ)/(sin²θ·cos θ) = 224.4. Neutrons have the same form without the factor 1 + cos²2θ.

#### Lines

From 2θ = 3.1° to 70°, 546 distinct reflections reach 1% of the strongest for X-rays or for neutrons. These are the 150 strongest. Reflections that overlap are listed apart.

| h k l | d (Å) | 2θ (°) | Equivalents | X-ray F (electrons) | X-ray strength (strongest = 100) | Neutron F (fm) | Neutron strength (strongest = 100) |
| --- | --- | --- | --- | --- | --- | --- | --- |
| 0 1 0 | 8.5879 | 10.29 | 2 | 142.8 | 63.1 | 8.7 | 8.8 |
| 1 0 −1 | 8.2135 | 10.76 | 2 | 188.1 | 100.0 | 27.1 | 77.5 |
| 1 −1 0 | 7.4922 | 11.80 | 2 | 75.4 | 13.3 | 14.9 | 19.6 |
| 0 1 −1 | 7.4283 | 11.90 | 2 | 152.3 | 53.5 | 9.2 | 7.3 |
| 1 0 0 | 7.3276 | 12.07 | 2 | 77.4 | 13.4 | 4.2 | 1.5 |
| −1 1 1 | 6.4064 | 13.81 | 2 | 91.4 | 14.2 | 13.1 | 11.2 |
| 1 1 −1 | 5.5557 | 15.94 | 2 | 128.9 | 21.1 | 11.1 | 6.0 |
| 1 0 −2 | 4.9475 | 17.91 | 2 | 245.6 | 60.4 | 43.3 | 72.5 |
| 1 −2 0 | 4.7607 | 18.62 | 2 | 118.5 | 13.0 | 17.4 | 10.8 |
| 1 1 0 | 4.6348 | 19.13 | 2 | 155.8 | 21.2 | 20.3 | 14.0 |
| 1 1 −2 | 4.5607 | 19.45 | 2 | 138.5 | 16.2 | 12.8 | 5.4 |
| 0 2 −1 | 4.5432 | 19.52 | 2 | 99.7 | 8.3 | 31.8 | 33.0 |
| 1 0 1 | 4.3745 | 20.28 | 2 | 201.5 | 31.5 | 53.7 | 87.4 |
| 0 2 0 | 4.2939 | 20.67 | 2 | 170.5 | 21.7 | 15.8 | 7.3 |
| 1 −2 1 | 4.1866 | 21.20 | 2 | 157.0 | 17.4 | 27.6 | 21.2 |
| 2 0 −2 | 4.1068 | 21.62 | 2 | 162.4 | 17.9 | 47.6 | 60.8 |
| 2 −1 0 | 4.1058 | 21.63 | 2 | 138.7 | 13.1 | 7.6 | 1.6 |
| 0 0 2 | 4.0940 | 21.69 | 2 | 33.2 | 0.7 | 21.6 | 12.4 |
| −1 1 2 | 4.0573 | 21.89 | 2 | 222.9 | 32.9 | 26.3 | 18.1 |
| −1 2 1 | 4.0480 | 21.94 | 2 | 129.4 | 11.0 | 48.8 | 62.0 |
| −2 1 2 | 3.9278 | 22.62 | 2 | 161.4 | 16.1 | 9.5 | 2.2 |
| −2 2 1 | 3.7947 | 23.42 | 2 | 357.5 | 73.5 | 61.4 | 86.5 |
| 2 −2 0 | 3.7461 | 23.73 | 2 | 215.0 | 25.8 | 39.2 | 34.4 |
| 0 2 −2 | 3.7141 | 23.94 | 2 | 202.3 | 22.5 | 31.9 | 22.4 |
| 1 2 −1 | 3.6016 | 24.70 | 2 | 190.2 | 18.6 | 32.2 | 21.4 |
| 2 1 −2 | 3.5161 | 25.31 | 2 | 247.6 | 29.9 | 42.9 | 36.5 |
| 1 2 −2 | 3.4833 | 25.55 | 2 | 200.5 | 19.3 | 31.1 | 18.7 |
| 2 1 −1 | 3.4519 | 25.79 | 2 | 177.7 | 14.8 | 20.1 | 7.7 |
| 0 2 1 | 3.3360 | 26.70 | 2 | 179.6 | 14.1 | 22.0 | 8.6 |
| 1 1 1 | 3.3234 | 26.80 | 2 | 100.6 | 4.4 | 27.2 | 13.1 |
| 0 1 2 | 3.2629 | 27.31 | 2 | 381.0 | 60.4 | 39.2 | 26.3 |
| 2 0 −3 | 3.2202 | 27.68 | 2 | 247.4 | 24.8 | 27.3 | 12.4 |
| 1 −2 2 | 3.1653 | 28.17 | 2 | 156.4 | 9.5 | 37.8 | 23.1 |
| 1 −3 1 | 3.1603 | 28.22 | 2 | 233.8 | 21.2 | 24.3 | 9.5 |
| 2 −1 1 | 3.1417 | 28.39 | 2 | 378.7 | 55.0 | 35.1 | 19.6 |
| 1 2 0 | 3.1373 | 28.43 | 2 | 262.9 | 26.4 | 53.2 | 44.9 |
| 0 3 −1 | 3.0731 | 29.03 | 2 | 251.5 | 23.1 | 31.7 | 15.3 |
| −3 1 1 | 3.0544 | 29.21 | 2 | 181.9 | 11.9 | 23.9 | 8.6 |
| 2 1 −3 | 3.0475 | 29.28 | 2 | 287.2 | 29.6 | 15.1 | 3.4 |
| 2 −3 0 | 3.0108 | 29.65 | 2 | 213.3 | 15.9 | 21.8 | 7.0 |
| −3 2 1 | 2.9474 | 30.30 | 2 | 228.1 | 17.3 | 50.8 | 36.3 |
| 0 3 0 | 2.8626 | 31.22 | 2 | 252.6 | 19.9 | 15.6 | 3.2 |
| −3 2 2 | 2.8351 | 31.53 | 2 | 246.0 | 18.5 | 13.4 | 2.3 |
| 0 2 −3 | 2.8131 | 31.78 | 2 | 304.6 | 27.9 | 27.2 | 9.5 |
| 3 0 −1 | 2.8129 | 31.79 | 2 | 215.4 | 13.9 | 34.7 | 15.5 |
| −1 1 3 | 2.8065 | 31.86 | 2 | 195.1 | 11.4 | 17.1 | 3.7 |
| 1 −3 2 | 2.7469 | 32.57 | 2 | 137.3 | 5.4 | 39.7 | 19.3 |
| 0 0 3 | 2.7293 | 32.79 | 2 | 223.1 | 14.0 | 29.9 | 10.8 |
| 2 2 −1 | 2.6446 | 33.87 | 2 | 207.2 | 11.3 | 14.7 | 2.5 |
| 1 2 1 | 2.5324 | 35.42 | 2 | 133.0 | 4.2 | 41.4 | 18.0 |
| 3 1 −3 | 2.5077 | 35.78 | 2 | 181.1 | 7.6 | 48.1 | 23.8 |
| 0 3 −3 | 2.4761 | 36.25 | 2 | 288.7 | 18.8 | 73.9 | 55.0 |
| 2 1 −4 | 2.4671 | 36.39 | 2 | 34.0 | 0.3 | 51.6 | 26.6 |
| −3 3 2 | 2.4267 | 37.01 | 2 | 125.7 | 3.4 | 101.6 | 100.0 |
| 3 1 −1 | 2.4063 | 37.34 | 2 | 156.6 | 5.2 | 40.0 | 15.2 |
| 1 −1 3 | 2.3759 | 37.84 | 2 | 186.9 | 7.2 | 40.7 | 15.4 |
| 1 −4 0 | 2.3696 | 37.94 | 2 | 117.4 | 2.8 | 42.8 | 17.0 |
| 0 1 3 | 2.3645 | 38.02 | 2 | 73.5 | 1.1 | 47.9 | 21.2 |
| 2 1 1 | 2.3603 | 38.10 | 2 | 219.3 | 9.7 | 59.2 | 32.2 |
| 3 0 −4 | 2.3462 | 38.33 | 2 | 166.2 | 5.5 | 40.0 | 14.6 |
| −1 3 2 | 2.3447 | 38.36 | 2 | 202.5 | 8.2 | 57.0 | 29.5 |
| 1 0 −4 | 2.3414 | 38.41 | 2 | 98.0 | 1.9 | 46.7 | 19.8 |
| 1 2 −4 | 2.3404 | 38.43 | 2 | 88.6 | 1.6 | 66.6 | 40.1 |
| 1 3 0 | 2.3328 | 38.56 | 2 | 150.4 | 4.5 | 55.0 | 27.2 |
| 3 −2 1 | 2.3187 | 38.81 | 2 | 56.1 | 0.6 | 52.3 | 24.3 |
| 2 −4 1 | 2.3098 | 38.96 | 2 | 285.0 | 15.6 | 69.3 | 42.4 |
| −4 2 2 | 2.3026 | 39.09 | 2 | 205.0 | 8.0 | 42.6 | 15.9 |
| −2 1 4 | 2.2963 | 39.20 | 2 | 113.1 | 2.4 | 65.8 | 37.8 |
| 2 2 −4 | 2.2803 | 39.49 | 2 | 142.1 | 3.8 | 55.9 | 27.0 |
| 1 −4 2 | 2.2800 | 39.49 | 2 | 93.9 | 1.6 | 44.4 | 17.0 |
| 1 −3 3 | 2.2659 | 39.75 | 2 | 148.9 | 4.1 | 69.8 | 41.5 |
| 3 −3 1 | 2.2342 | 40.34 | 2 | 203.9 | 7.4 | 76.2 | 48.1 |
| 4 0 −2 | 2.1931 | 41.13 | 2 | 349.3 | 20.8 | 92.6 | 68.7 |
| 1 0 3 | 2.1873 | 41.24 | 2 | 172.2 | 5.0 | 76.1 | 46.2 |
| −4 2 3 | 2.1873 | 41.24 | 2 | 107.8 | 2.0 | 58.9 | 27.7 |
| 2 0 2 | 2.1872 | 41.24 | 2 | 110.4 | 2.1 | 53.3 | 22.7 |
| 0 2 −4 | 2.1818 | 41.35 | 2 | 241.4 | 9.8 | 48.7 | 18.9 |
| 2 3 −3 | 2.1744 | 41.50 | 2 | 193.3 | 6.3 | 65.1 | 33.4 |
| 3 2 −3 | 2.1732 | 41.52 | 2 | 174.0 | 5.1 | 88.5 | 61.7 |
| −1 4 1 | 2.1531 | 41.92 | 2 | 222.5 | 8.1 | 67.5 | 35.4 |
| 0 4 0 | 2.1470 | 42.05 | 2 | 146.9 | 3.5 | 41.0 | 12.9 |
| −4 3 1 | 2.1383 | 42.23 | 2 | 180.3 | 5.2 | 87.5 | 58.6 |
| −3 3 3 | 2.1355 | 42.29 | 2 | 186.4 | 5.6 | 48.4 | 17.8 |
| −4 3 2 | 2.1338 | 42.32 | 2 | 201.7 | 6.5 | 60.6 | 28.0 |
| −1 1 4 | 2.1176 | 42.66 | 2 | 134.5 | 2.8 | 38.7 | 11.2 |
| 3 1 0 | 2.1115 | 42.79 | 2 | 89.7 | 1.3 | 54.2 | 22.0 |
| −2 3 3 | 2.1062 | 42.90 | 2 | 235.5 | 8.6 | 44.3 | 14.6 |
| 2 −4 2 | 2.0933 | 43.18 | 2 | 198.4 | 6.0 | 41.3 | 12.6 |
| 2 3 −1 | 2.0889 | 43.28 | 2 | 50.5 | 0.4 | 41.0 | 12.3 |
| −3 2 4 | 2.0739 | 43.61 | 2 | 158.4 | 3.8 | 41.3 | 12.3 |
| 0 3 −4 | 2.0565 | 44.00 | 2 | 143.8 | 3.0 | 40.3 | 11.6 |
| 4 0 −1 | 2.0496 | 44.15 | 2 | 124.7 | 2.3 | 46.1 | 15.1 |
| 0 0 4 | 2.0470 | 44.21 | 2 | 173.9 | 4.4 | 64.2 | 29.1 |
| 1 2 2 | 2.0408 | 44.35 | 2 | 106.1 | 1.6 | 44.2 | 13.7 |
| 3 −4 1 | 2.0336 | 44.52 | 2 | 155.4 | 3.5 | 50.2 | 17.6 |
| −2 2 4 | 2.0286 | 44.63 | 2 | 134.3 | 2.6 | 57.1 | 22.6 |
| 0 3 2 | 2.0252 | 44.71 | 2 | 178.2 | 4.5 | 45.3 | 14.2 |
| 1 −4 3 | 2.0234 | 44.75 | 2 | 91.0 | 1.2 | 49.6 | 17.0 |
| 1 4 −3 | 2.0125 | 45.01 | 2 | 194.0 | 5.3 | 68.9 | 32.5 |
| 2 3 −4 | 2.0103 | 45.06 | 2 | 156.9 | 3.4 | 51.8 | 18.3 |
| 1 3 1 | 2.0062 | 45.16 | 2 | 207.9 | 6.0 | 62.4 | 26.5 |
| −4 3 3 | 1.9984 | 45.34 | 2 | 70.1 | 0.7 | 51.2 | 17.7 |
| 4 −1 0 | 1.9839 | 45.69 | 2 | 134.1 | 2.4 | 52.2 | 18.1 |
| 2 −2 3 | 1.9776 | 45.85 | 2 | 127.0 | 2.2 | 46.7 | 14.4 |
| 4 1 −2 | 1.9678 | 46.09 | 2 | 28.8 | 0.1 | 54.2 | 19.3 |
| 2 2 1 | 1.9639 | 46.19 | 2 | 255.4 | 8.6 | 75.6 | 37.4 |
| 3 0 −5 | 1.9621 | 46.23 | 2 | 264.9 | 9.2 | 74.5 | 36.3 |
| 2 0 −5 | 1.9603 | 46.28 | 2 | 258.5 | 8.8 | 68.0 | 30.2 |
| 2 −3 3 | 1.9474 | 46.60 | 2 | 161.2 | 3.4 | 47.3 | 14.4 |
| 3 −2 2 | 1.9382 | 46.84 | 2 | 155.5 | 3.1 | 50.6 | 16.3 |
| 4 1 −4 | 1.9360 | 46.89 | 2 | 156.7 | 3.1 | 43.0 | 11.8 |
| 0 4 1 | 1.9130 | 47.49 | 2 | 152.8 | 2.9 | 53.6 | 17.9 |
| 1 −5 2 | 1.8921 | 48.05 | 2 | 207.8 | 5.2 | 67.9 | 28.2 |
| −3 1 5 | 1.8832 | 48.29 | 2 | 145.6 | 2.5 | 67.6 | 27.7 |
| 2 3 0 | 1.8806 | 48.36 | 2 | 168.6 | 3.4 | 51.3 | 15.9 |
| 1 −3 4 | 1.8671 | 48.73 | 2 | 136.8 | 2.2 | 60.1 | 21.6 |
| 0 4 −4 | 1.8571 | 49.01 | 2 | 127.7 | 1.9 | 44.9 | 11.9 |
| −5 1 3 | 1.8510 | 49.18 | 2 | 120.7 | 1.7 | 46.0 | 12.5 |
| −3 3 4 | 1.8300 | 49.79 | 2 | 206.9 | 4.7 | 56.1 | 18.1 |
| 4 1 −1 | 1.8296 | 49.80 | 2 | 145.0 | 2.3 | 51.5 | 15.3 |
| 2 −5 2 | 1.8233 | 49.98 | 2 | 256.5 | 7.2 | 54.4 | 16.9 |
| 3 −4 2 | 1.8218 | 50.02 | 2 | 216.7 | 5.2 | 52.7 | 15.9 |
| 2 4 −3 | 1.8134 | 50.27 | 2 | 238.5 | 6.2 | 64.2 | 23.4 |
| 3 3 −2 | 1.8130 | 50.28 | 2 | 243.6 | 6.4 | 77.7 | 34.2 |
| 3 1 1 | 1.8086 | 50.42 | 2 | 265.0 | 7.6 | 59.8 | 20.2 |
| 4 −3 1 | 1.8068 | 50.47 | 2 | 250.6 | 6.8 | 57.6 | 18.7 |
| 1 3 −5 | 1.8025 | 50.60 | 2 | 156.2 | 2.6 | 48.5 | 13.2 |
| 4 1 −5 | 1.7794 | 51.30 | 2 | 112.2 | 1.3 | 52.3 | 15.0 |
| 5 0 −3 | 1.7703 | 51.59 | 2 | 146.5 | 2.2 | 53.7 | 15.7 |
| 2 4 −4 | 1.7416 | 52.50 | 2 | 184.6 | 3.4 | 46.5 | 11.4 |
| 0 1 −5 | 1.7285 | 52.93 | 2 | 223.9 | 4.8 | 53.8 | 15.1 |
| 0 3 3 | 1.6917 | 54.18 | 2 | 236.9 | 5.1 | 54.5 | 14.9 |
| 0 4 2 | 1.6680 | 55.01 | 2 | 236.4 | 4.9 | 57.8 | 16.3 |
| 2 −5 3 | 1.6642 | 55.14 | 2 | 86.6 | 0.7 | 48.1 | 11.3 |
| −5 1 5 | 1.6574 | 55.39 | 2 | 143.3 | 1.8 | 48.1 | 11.2 |
| 4 1 0 | 1.6462 | 55.80 | 2 | 233.6 | 4.7 | 56.7 | 15.4 |
| −5 4 3 | 1.6376 | 56.12 | 2 | 235.9 | 4.7 | 75.8 | 27.3 |
| 2 −3 4 | 1.6341 | 56.25 | 2 | 257.5 | 5.6 | 61.5 | 17.9 |
| 5 1 −2 | 1.5756 | 58.53 | 2 | 168.4 | 2.2 | 60.0 | 16.0 |
| 2 −1 4 | 1.5688 | 58.81 | 2 | 249.9 | 4.7 | 69.3 | 21.2 |
| 5 −1 0 | 1.5669 | 58.89 | 2 | 249.6 | 4.7 | 57.1 | 14.4 |
| 4 3 −4 | 1.5667 | 58.90 | 2 | 186.7 | 2.6 | 55.8 | 13.7 |
| −3 5 3 | 1.5577 | 59.28 | 2 | 221.7 | 3.7 | 68.6 | 20.5 |
| 2 5 −4 | 1.5092 | 61.38 | 2 | 158.4 | 1.7 | 69.0 | 19.7 |
| 5 −5 0 | 1.4984 | 61.87 | 2 | 194.9 | 2.6 | 59.8 | 14.6 |
| 1 4 −6 | 1.4598 | 63.70 | 2 | 175.6 | 2.0 | 60.2 | 14.2 |
| −5 2 6 | 1.4497 | 64.19 | 2 | 260.1 | 4.2 | 91.1 | 32.1 |
| −6 1 1 | 1.3992 | 66.81 | 2 | 237.0 | 3.2 | 55.3 | 11.2 |
| 3 5 −4 | 1.3747 | 68.16 | 2 | 204.7 | 2.3 | 56.2 | 11.2 |
| −4 6 3 | 1.3643 | 68.75 | 2 | 198.2 | 2.1 | 58.7 | 12.1 |

### Limits

As a test, six supercells were drawn from the harmonic phonons' own distribution of displacements, with zero-point motion. This is the rms force that the harmonic constants miss in them, as a share of the whole, at the first of 100, 300 and 600 K where it passes 40%. The test's supercell is smaller than the phonons', and has harmonic constants of its own. A large share need not shift an element's mean frequency much.

| T (K) | All atoms of S80 | C | F | Na | Si | Mn | Se | Pt | Pb |
| --- | --- | --- | --- | --- | --- | --- | --- | --- | --- |
| 300 | 53% | 35% | 63% | 67% | 28% | 29% | 35% | 23% | 52% |

Texture, absorption, anomalous scattering and diffuse scattering are left out. The neutron pattern is the nuclei's alone, with no magnetic lines. With the force constants interpolated between the supercell's own wave vectors, S80 has imaginary modes down to 0.14i THz, which are left out of any sum that meets them. At q = (−1/19, 2/19, 2/19) in the conventional cell's reciprocal axes, interpolation gives 0.14i THz, and a supercell that holds that wave vector gives 0.20 THz. So that mode is an artefact of the interpolation. In S80 53% of the rms force at 300 K isn't harmonic, so its values at that temperature and above are rough. No separate long-range electric term is added to the phonons, so the splitting of longitudinal from transverse optical modes is missing at Γ and rough near it. Fluorescence from Mn would raise the background at this wavelength (copper Kα₁).

## Local structure and the atoms' vibrations of polymorph S80

The phonons here are calculated in the learned interatomic potential that was used for the structure search.

Total scattering and X-ray absorption fine structure see distances between atoms, blurred by vibration. Neighbours tend to move together, so the blur is less than their separate motions would give. For two atoms joined by the unit vector d, the mean square relative displacement is σ² = d·U₁·d + d·U₂·d − 2⟨(d·u₁)(d·u₂)⟩, where U is an atom's own mean square displacement and the last term is summed over all the phonons with their phases.

### Polymorph S80

The phonons are the learned potential's, from a supercell of 3050 atoms and a mesh of 8×6×6 wave vectors. Distances are those of its static structure, with no thermal expansion.

#### Near contacts

Each row is a set of contacts that symmetry makes equal, in the first shell of its two elements. Two elements are listed if their shortest distance is within 1.25 times the larger of their nearest-neighbour distances. A shell ends at the widest gap in their distances that begins within 1.35 times the shortest. σ² is in Å². The last column is the share of the two atoms' separate motion at 300 K that their moving together removes.

| Pair | Length (Å) | In the primitive cell | σ² at 20 K | σ² at 100 K | σ² at 200 K | σ² at 300 K | σ² at 450 K | σ² at 600 K | Correlation |
| --- | --- | --- | --- | --- | --- | --- | --- | --- | --- |
| C–F | 1.307 | 1 | 0.0019 | 0.0019 | 0.0019 | 0.0019 | 0.0020 | 0.0021 | 98% |
| C–F | 1.312 | 1 | 0.0019 | 0.0019 | 0.0019 | 0.0019 | 0.0020 | 0.0022 | 97% |
| C–F | 1.321 | 1 | 0.0019 | 0.0019 | 0.0020 | 0.0020 | 0.0021 | 0.0023 | 98% |
| C–F | 1.322 | 1 | 0.0019 | 0.0019 | 0.0020 | 0.0020 | 0.0021 | 0.0023 | 98% |
| Na–F | 2.226 | 1 | 0.0059 | 0.0071 | 0.0104 | 0.0142 | 0.0203 | 0.0266 | 72% |
| Na–F | 2.237 | 1 | 0.0063 | 0.0071 | 0.0098 | 0.0132 | 0.0187 | 0.0244 | 72% |
| Na–F | 2.255 | 1 | 0.0063 | 0.0072 | 0.0100 | 0.0136 | 0.0194 | 0.0253 | 74% |
| Na–F | 2.275 | 1 | 0.0071 | 0.0085 | 0.0125 | 0.0172 | 0.0248 | 0.0326 | 80% |
| Na–F | 2.286 | 1 | 0.0068 | 0.0082 | 0.0120 | 0.0165 | 0.0238 | 0.0312 | 70% |
| Na–F | 2.290 | 1 | 0.0071 | 0.0086 | 0.0128 | 0.0178 | 0.0257 | 0.0338 | 81% |
| Na–F | 2.303 | 1 | 0.0071 | 0.0087 | 0.0129 | 0.0179 | 0.0258 | 0.0339 | 67% |
| Na–F | 2.316 | 1 | 0.0071 | 0.0091 | 0.0138 | 0.0192 | 0.0278 | 0.0365 | 63% |
| Na–F | 2.335 | 1 | 0.0071 | 0.0094 | 0.0144 | 0.0202 | 0.0293 | 0.0386 | 61% |
| Na–F | 2.379 | 1 | 0.0081 | 0.0101 | 0.0154 | 0.0216 | 0.0313 | 0.0413 | 56% |
| Na–F | 2.383 | 1 | 0.0090 | 0.0125 | 0.0201 | 0.0286 | 0.0419 | 0.0553 | 59% |
| Na–F | 2.391 | 1 | 0.0096 | 0.0146 | 0.0245 | 0.0352 | 0.0518 | 0.0686 | 57% |
| Na–F | 2.393 | 1 | 0.0088 | 0.0127 | 0.0208 | 0.0297 | 0.0435 | 0.0576 | 55% |
| Na–F | 2.396 | 1 | 0.0092 | 0.0132 | 0.0217 | 0.0311 | 0.0457 | 0.0604 | 58% |
| Na–F | 2.401 | 1 | 0.0094 | 0.0132 | 0.0216 | 0.0308 | 0.0452 | 0.0597 | 57% |
| Na–F | 2.401 | 1 | 0.0097 | 0.0155 | 0.0266 | 0.0384 | 0.0566 | 0.0750 | 39% |
| Na–F | 2.431 | 1 | 0.0094 | 0.0138 | 0.0229 | 0.0328 | 0.0481 | 0.0637 | 43% |
| Na–F | 2.436 | 1 | 0.0096 | 0.0140 | 0.0231 | 0.0332 | 0.0487 | 0.0644 | 41% |
| Na–F | 2.499 | 1 | 0.0110 | 0.0188 | 0.0326 | 0.0474 | 0.0701 | 0.0929 | 14% |
| Na–F | 2.517 | 1 | 0.0114 | 0.0193 | 0.0337 | 0.0490 | 0.0724 | 0.0961 | 36% |
| Na–F | 2.524 | 1 | 0.0123 | 0.0218 | 0.0385 | 0.0563 | 0.0834 | 0.1107 | 30% |
| Na–F | 2.528 | 1 | 0.0125 | 0.0223 | 0.0395 | 0.0577 | 0.0855 | 0.1135 | 19% |
| Na–F | 2.600 | 1 | 0.0160 | 0.0367 | 0.0686 | 0.1015 | 0.1512 | 0.2011 | 48% |
| Na–F | 2.706 | 1 | 0.0160 | 0.0365 | 0.0681 | 0.1006 | 0.1499 | 0.1993 | −12% |
| Na–F | 2.754 | 1 | 0.0133 | 0.0242 | 0.0432 | 0.0632 | 0.0937 | 0.1245 | 13% |
| Na–F | 2.776 | 1 | 0.0180 | 0.0469 | 0.0891 | 0.1321 | 0.1972 | 0.2624 | 6% |
| Na–F | 2.786 | 1 | 0.0198 | 0.0550 | 0.1050 | 0.1560 | 0.2330 | 0.3102 | −16% |
| Na–F | 2.856 | 1 | 0.0123 | 0.0296 | 0.0550 | 0.0811 | 0.1206 | 0.1603 | −12% |
| Si–F | 1.665 | 1 | 0.0021 | 0.0021 | 0.0021 | 0.0023 | 0.0027 | 0.0032 | 95% |
| Si–F | 1.670 | 1 | 0.0021 | 0.0022 | 0.0022 | 0.0024 | 0.0028 | 0.0034 | 93% |
| Si–F | 1.681 | 1 | 0.0022 | 0.0022 | 0.0023 | 0.0025 | 0.0030 | 0.0036 | 94% |
| Si–F | 1.687 | 1 | 0.0022 | 0.0023 | 0.0024 | 0.0026 | 0.0031 | 0.0037 | 93% |
| Si–F | 1.693 | 1 | 0.0023 | 0.0023 | 0.0024 | 0.0026 | 0.0032 | 0.0038 | 93% |
| Si–F | 1.714 | 1 | 0.0025 | 0.0026 | 0.0027 | 0.0031 | 0.0038 | 0.0046 | 92% |
| Mn–F | 1.765 | 1 | 0.0018 | 0.0018 | 0.0019 | 0.0020 | 0.0024 | 0.0029 | 95% |
| Mn–F | 1.770 | 1 | 0.0019 | 0.0019 | 0.0020 | 0.0022 | 0.0026 | 0.0032 | 95% |
| Mn–F | 1.800 | 1 | 0.0020 | 0.0021 | 0.0022 | 0.0025 | 0.0031 | 0.0037 | 91% |
| Mn–F | 1.817 | 1 | 0.0021 | 0.0021 | 0.0023 | 0.0026 | 0.0032 | 0.0039 | 91% |
| Mn–F | 1.826 | 1 | 0.0021 | 0.0022 | 0.0023 | 0.0026 | 0.0032 | 0.0040 | 94% |
| Mn–F | 1.847 | 1 | 0.0023 | 0.0024 | 0.0026 | 0.0030 | 0.0038 | 0.0047 | 93% |
| Se–F | 1.686 | 1 | 0.0015 | 0.0015 | 0.0016 | 0.0017 | 0.0020 | 0.0023 | 97% |
| Se–F | 1.736 | 1 | 0.0019 | 0.0020 | 0.0023 | 0.0027 | 0.0034 | 0.0043 | 94% |
| Se–F | 1.840 | 1 | 0.0023 | 0.0025 | 0.0028 | 0.0033 | 0.0044 | 0.0055 | 93% |
| Se–F | 1.861 | 1 | 0.0027 | 0.0029 | 0.0036 | 0.0045 | 0.0060 | 0.0077 | 92% |
| Se–F | 2.068 | 1 | 0.0046 | 0.0063 | 0.0097 | 0.0135 | 0.0196 | 0.0258 | 74% |
| Pt–F | 1.899 | 1 | 0.0015 | 0.0016 | 0.0016 | 0.0018 | 0.0021 | 0.0025 | 95% |
| Pt–F | 1.920 | 1 | 0.0016 | 0.0016 | 0.0017 | 0.0019 | 0.0023 | 0.0027 | 96% |
| Pt–F | 1.926 | 1 | 0.0016 | 0.0017 | 0.0017 | 0.0019 | 0.0023 | 0.0028 | 95% |
| Pt–F | 1.926 | 1 | 0.0016 | 0.0017 | 0.0017 | 0.0019 | 0.0023 | 0.0029 | 94% |
| Pt–F | 1.927 | 1 | 0.0017 | 0.0017 | 0.0018 | 0.0019 | 0.0024 | 0.0029 | 94% |
| Pt–F | 1.931 | 1 | 0.0017 | 0.0017 | 0.0018 | 0.0020 | 0.0024 | 0.0029 | 95% |
| Pt–F | 1.932 | 1 | 0.0017 | 0.0017 | 0.0017 | 0.0019 | 0.0024 | 0.0029 | 95% |
| Pt–F | 1.934 | 1 | 0.0017 | 0.0017 | 0.0018 | 0.0020 | 0.0024 | 0.0029 | 93% |
| Pt–F | 1.938 | 1 | 0.0017 | 0.0017 | 0.0018 | 0.0020 | 0.0024 | 0.0030 | 93% |
| Pt–F | 1.938 | 1 | 0.0017 | 0.0017 | 0.0018 | 0.0020 | 0.0025 | 0.0030 | 94% |
| Pt–F | 1.946 | 1 | 0.0017 | 0.0018 | 0.0018 | 0.0020 | 0.0025 | 0.0031 | 94% |
| Pt–F | 1.963 | 1 | 0.0018 | 0.0018 | 0.0019 | 0.0021 | 0.0027 | 0.0033 | 94% |
| Pb–F | 2.232 | 1 | 0.0029 | 0.0031 | 0.0039 | 0.0050 | 0.0069 | 0.0089 | 88% |
| Pb–F | 2.237 | 1 | 0.0031 | 0.0033 | 0.0042 | 0.0055 | 0.0076 | 0.0099 | 88% |
| Pb–F | 2.254 | 1 | 0.0032 | 0.0035 | 0.0046 | 0.0060 | 0.0084 | 0.0109 | 88% |
| Pb–F | 2.281 | 1 | 0.0033 | 0.0038 | 0.0051 | 0.0069 | 0.0097 | 0.0126 | 87% |
| Pb–F | 2.299 | 1 | 0.0034 | 0.0038 | 0.0051 | 0.0068 | 0.0096 | 0.0125 | 80% |
| Pb–F | 2.307 | 1 | 0.0035 | 0.0039 | 0.0052 | 0.0070 | 0.0099 | 0.0129 | 82% |

Where a shell is narrow, a measurement sees its thermal σ² and the static variance of its lengths added together. By kind, and split at any gap of over 0.2 Å, these are:

| Pair | Contacts in the primitive cell | Mean length (Å) | Static variance (Å²) | Thermal σ² at 20 K (Å²) | At 300 K | Range of lengths (Å) | Range of σ² at 300 K |
| --- | --- | --- | --- | --- | --- | --- | --- |
| C–F | 4 | 1.315 | 0.0000 | 0.0019 | 0.0019 | 1.307 to 1.322 | 0.0019 to 0.0020 |
| Na–F | 28 | 2.453 | 0.0313 | 0.0102 | 0.0456 | 2.226 to 2.856 | 0.0132 to 0.1560 |
| Si–F | 6 | 1.685 | 0.0003 | 0.0022 | 0.0026 | 1.665 to 1.714 | 0.0023 to 0.0031 |
| Mn–F | 6 | 1.804 | 0.0009 | 0.0020 | 0.0025 | 1.765 to 1.847 | 0.0020 to 0.0030 |
| Se–F from 1.69 Å | 4 | 1.781 | 0.0052 | 0.0021 | 0.0030 | 1.686 to 1.861 | 0.0017 to 0.0045 |
| Se–F from 2.07 Å | 1 | 2.068 | 0.0000 | 0.0046 | 0.0135 | 2.068 to 2.068 | 0.0135 to 0.0135 |
| Pt–F | 12 | 1.932 | 0.0002 | 0.0017 | 0.0020 | 1.899 to 1.963 | 0.0018 to 0.0021 |
| Pb–F | 6 | 2.268 | 0.0009 | 0.0032 | 0.0062 | 2.232 to 2.307 | 0.0050 to 0.0070 |

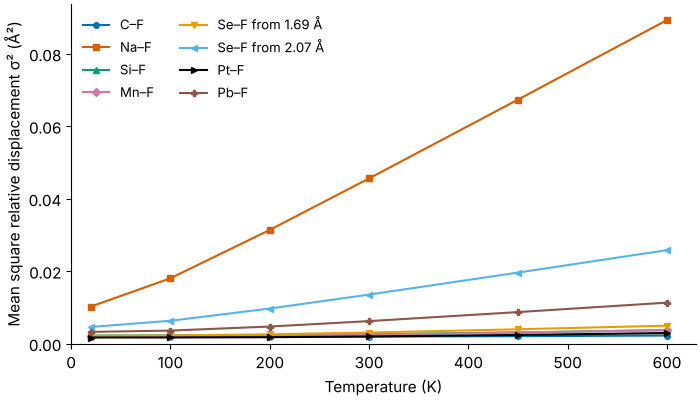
The mean σ² of each kind of near contact in S80. A stiff bond has a small value that rises slowly.

#### Pair distribution

Every pair within 13.5 Å adds a Gaussian of variance σ² at its distance. With ρᵢⱼ(r) the pairs of two elements per Å and per atom, each counted from both of its atoms, ρ the atoms per Å³ and w an element's weight, G(r) = Σ wᵢ·wⱼ·ρᵢⱼ(r)/(⟨w⟩²·r) − 4πr·ρ. Here ρ = 1/14.048. For X-rays w is taken as the atomic number, and for neutrons it is the natural element's scattering length in pymatgen's table. That length is negative for Mn, whose pairs with the other elements give negative peaks. At 300 K, in 1/Å²:

| r (Å) | X-rays | neutrons |
| --- | --- | --- |
| 1.20 | −1.07 | −1.03 |
| 1.30 | −1.00 | 0.00 |
| 1.40 | −1.23 | −1.06 |
| 1.50 | −1.34 | −1.34 |
| 1.60 | −1.29 | −1.17 |
| 1.70 | −0.70 | −0.43 |
| 1.80 | −0.64 | −1.64 |
| 1.90 | 2.15 | 1.26 |
| 2.00 | −0.27 | −0.47 |
| 2.10 | −1.42 | −0.91 |
| 2.20 | −0.65 | −0.18 |
| 2.30 | −0.18 | 0.46 |
| 2.40 | −0.23 | 1.04 |
| 2.50 | −0.19 | 1.09 |
| 2.60 | −0.14 | 1.45 |
| 2.70 | −0.33 | 1.50 |
| 2.80 | −0.73 | 1.01 |
| 2.90 | −1.17 | 0.21 |
| 3.00 | −1.51 | −0.40 |
| 3.10 | −1.71 | −0.72 |
| 3.20 | −1.79 | −0.88 |
| 3.30 | −1.66 | −0.84 |
| 3.40 | −1.17 | −0.78 |
| 3.50 | −0.01 | −0.77 |
| 3.60 | 1.50 | −0.41 |
| 3.70 | 2.09 | −0.39 |
| 3.80 | 2.00 | −0.28 |
| 3.90 | 2.11 | −0.18 |
| 4.00 | 2.20 | −0.37 |
| 4.10 | 1.73 | −0.28 |
| 4.20 | 0.61 | −0.26 |
| 4.30 | −0.09 | −0.19 |
| 4.40 | −0.19 | 0.03 |
| 4.50 | −0.12 | 0.30 |
| 4.60 | 0.04 | 0.54 |
| 4.70 | 0.17 | 0.73 |
| 4.80 | 0.17 | 0.88 |
| 4.90 | 0.09 | 0.95 |
| 5.00 | 0.09 | 0.94 |
| 5.10 | 0.12 | 0.86 |
| 5.20 | −0.04 | 0.65 |
| 5.30 | −0.41 | 0.28 |
| 5.40 | −0.76 | −0.11 |
| 5.50 | −0.88 | −0.32 |
| 5.60 | −0.80 | −0.35 |
| 5.70 | −0.74 | −0.32 |
| 5.80 | −0.82 | −0.34 |
| 5.90 | −0.91 | −0.38 |
| 6.00 | −0.87 | −0.36 |
| 6.10 | −0.78 | −0.30 |
| 6.20 | −0.70 | −0.26 |
| 6.30 | −0.53 | −0.25 |
| 6.40 | −0.29 | −0.26 |
| 6.50 | −0.15 | −0.30 |
| 6.60 | −0.17 | −0.32 |
| 6.70 | −0.09 | −0.25 |
| 6.80 | 0.30 | −0.07 |
| 6.90 | 0.79 | 0.16 |
| 7.00 | 1.09 | 0.34 |
| 7.10 | 1.03 | 0.40 |
| 7.20 | 0.69 | 0.31 |
| 7.30 | 0.26 | 0.14 |
| 7.40 | −0.02 | 0.03 |
| 7.50 | −0.02 | 0.08 |
| 7.60 | 0.13 | 0.21 |
| 7.70 | 0.11 | 0.25 |
| 7.80 | −0.18 | 0.13 |
| 7.90 | −0.54 | −0.09 |
| 8.00 | −0.84 | −0.28 |

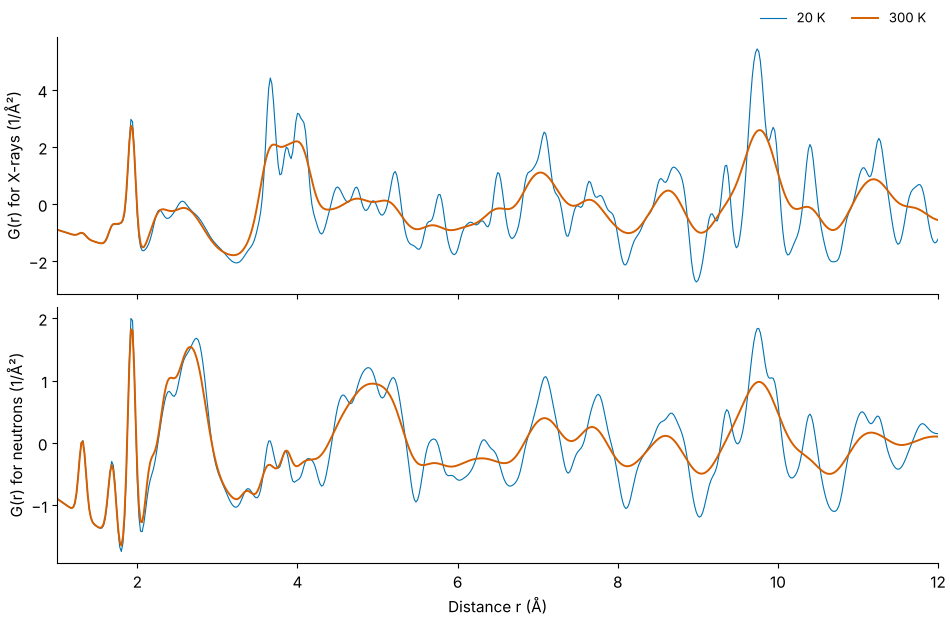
The reduced pair distribution function of S80 at 20 and 300 K, weighted for X-rays and for neutrons. The peaks' widths come from harmonic vibration alone, with no instrument's blur.

#### Kinetic energies and isotopes

An atom's kinetic energy K is half of its share of every mode's energy, and its mean force constant is its mass times its mean square angular frequency. K exceeds the classical 3kT/2 by an amount that, when hot, goes as the force constant over the mass, so among one element's sites the stiffest draws the heavy isotopes most. Modes too soft to count elsewhere are given their classical energy here. For a nominal isotope one unit heavier than the element's mean mass m, whether or not it has one, ln β = (K/kT − 3/2)/(m + 1), to first order in the mass. For the first site below at 300 K that is (104.618/25.852 − 1.5)/(12.01 + 1) = 195.74×10⁻³. Between two phases at equilibrium the difference of their 1000 ln β is the vibrational part of the fractionation, per thousand. In the heaviest elements the nucleus's size matters more.

| Element | Atoms | Nearest neighbour (Å) | K at 20 K (meV) | K at 300 K | K at 600 K | Force constant (N/m) | 1000 ln β at 300 K | At 600 K |
| --- | --- | --- | --- | --- | --- | --- | --- | --- |
| C | 1 | 1.307 | 99.274 | 104.618 | 120.660 | 941 | 195.74 | 64.07 |
| F | 1 | 1.934 | 29.764 | 48.051 | 82.519 | 153 | 17.94 | 4.80 |
| F | 1 | 1.861 | 24.930 | 45.479 | 81.074 | 108 | 12.96 | 3.40 |
| F | 1 | 1.946 | 29.876 | 47.960 | 82.454 | 151 | 17.76 | 4.74 |
| F | 1 | 1.927 | 29.239 | 48.030 | 82.527 | 154 | 17.90 | 4.81 |
| F | 1 | 1.307 | 38.247 | 56.274 | 87.862 | 336 | 33.84 | 9.97 |
| F | 1 | 2.232 | 24.853 | 44.724 | 80.630 | 94 | 11.50 | 2.97 |
| F | 1 | 1.938 | 29.844 | 48.113 | 82.556 | 155 | 18.06 | 4.84 |
| F | 1 | 1.840 | 26.884 | 46.579 | 81.674 | 127 | 15.09 | 3.98 |
| F | 1 | 1.670 | 32.833 | 49.950 | 83.605 | 188 | 21.61 | 5.85 |
| F | 1 | 1.826 | 28.810 | 47.362 | 82.114 | 140 | 16.60 | 4.41 |
| F | 1 | 1.765 | 28.894 | 48.397 | 82.785 | 163 | 18.60 | 5.06 |
| F | 1 | 1.714 | 30.761 | 48.792 | 82.915 | 166 | 19.37 | 5.18 |
| F | 1 | 1.665 | 34.195 | 50.994 | 84.210 | 207 | 23.63 | 6.44 |
| F | 1 | 1.817 | 29.269 | 47.660 | 82.287 | 146 | 17.18 | 4.58 |
| F | 1 | 1.899 | 29.139 | 48.560 | 82.871 | 165 | 18.92 | 5.14 |
| F | 1 | 1.736 | 29.146 | 48.491 | 82.819 | 163 | 18.79 | 5.09 |
| F | 1 | 1.926 | 30.410 | 48.557 | 82.816 | 163 | 18.91 | 5.09 |
| F | 1 | 1.770 | 29.427 | 48.362 | 82.740 | 161 | 18.54 | 5.01 |
| F | 1 | 1.847 | 27.698 | 46.634 | 81.697 | 127 | 15.20 | 4.01 |
| F | 1 | 1.693 | 32.733 | 49.895 | 83.553 | 186 | 21.50 | 5.80 |
| F | 1 | 1.321 | 36.938 | 55.590 | 87.382 | 318 | 32.52 | 9.50 |
| F | 1 | 1.312 | 36.942 | 55.748 | 87.530 | 324 | 32.82 | 9.65 |
| F | 1 | 1.938 | 29.528 | 47.875 | 82.417 | 150 | 17.60 | 4.70 |
| F | 1 | 1.920 | 29.873 | 48.348 | 82.707 | 160 | 18.51 | 4.98 |
| F | 1 | 1.932 | 30.424 | 48.450 | 82.748 | 161 | 18.71 | 5.02 |
| F | 1 | 1.926 | 30.139 | 48.447 | 82.760 | 161 | 18.70 | 5.03 |
| F | 1 | 1.963 | 29.054 | 47.569 | 82.237 | 144 | 17.00 | 4.53 |
| F | 1 | 2.068 | 20.351 | 43.007 | 79.740 | 67 | 8.18 | 2.11 |
| F | 1 | 1.931 | 29.995 | 48.246 | 82.635 | 157 | 18.31 | 4.91 |
| F | 1 | 1.686 | 35.277 | 52.125 | 84.905 | 230 | 25.82 | 7.11 |
| F | 1 | 1.322 | 37.707 | 55.719 | 87.437 | 320 | 32.77 | 9.56 |
| F | 1 | 2.237 | 22.787 | 43.687 | 80.078 | 77 | 9.50 | 2.44 |
| F | 1 | 1.681 | 34.525 | 50.688 | 83.988 | 200 | 23.04 | 6.22 |
| F | 1 | 1.800 | 30.015 | 48.110 | 82.545 | 154 | 18.05 | 4.82 |
| F | 1 | 1.687 | 32.177 | 49.500 | 83.333 | 179 | 20.74 | 5.59 |
| F | 1 | 2.237 | 21.864 | 43.589 | 80.036 | 76 | 9.30 | 2.40 |
| Na | 1 | 2.237 | 16.062 | 41.353 | 78.867 | 48 | 4.15 | 1.06 |
| Na | 1 | 2.383 | 13.838 | 40.590 | 78.475 | 34 | 2.92 | 0.74 |
| Na | 1 | 2.275 | 13.867 | 40.675 | 78.520 | 35 | 3.06 | 0.78 |
| Na | 1 | 2.226 | 14.582 | 40.799 | 78.580 | 38 | 3.26 | 0.83 |
| Si | 1 | 1.665 | 54.050 | 64.249 | 92.003 | 677 | 33.88 | 9.61 |
| Mn | 1 | 1.765 | 36.705 | 52.824 | 85.251 | 694 | 9.71 | 2.66 |
| Se | 1 | 1.686 | 24.803 | 46.737 | 81.861 | 556 | 3.85 | 1.04 |
| Pt | 1 | 1.920 | 18.264 | 44.175 | 80.461 | 924 | 1.06 | 0.29 |
| Pt | 1 | 1.899 | 18.181 | 44.201 | 80.481 | 931 | 1.07 | 0.29 |
| Pb | 1 | 2.254 | 7.366 | 39.472 | 77.909 | 117 | 0.13 | 0.03 |
| Pb | 1 | 2.237 | 7.458 | 39.484 | 77.915 | 119 | 0.13 | 0.03 |
| Pb | 1 | 2.232 | 7.391 | 39.455 | 77.901 | 114 | 0.13 | 0.03 |
| Pb | 1 | 2.307 | 6.940 | 39.347 | 77.845 | 96 | 0.11 | 0.03 |

### Limits

As a test, six supercells were drawn from the harmonic phonons' own distribution of displacements, with zero-point motion. This is the rms force that the harmonic constants miss in them, as a share of the whole, at the first of 100, 300 and 600 K where it passes 40%. The test's supercell is smaller than the phonons', and has harmonic constants of its own. A large share need not shift an element's mean frequency much.

| T (K) | All atoms of S80 | C | F | Na | Si | Mn | Se | Pt | Pb |
| --- | --- | --- | --- | --- | --- | --- | --- | --- | --- |
| 300 | 53% | 35% | 63% | 67% | 28% | 29% | 35% | 23% | 52% |

The motion is harmonic, so the peaks are symmetric. These values have no error bar of their own. With the force constants interpolated between the supercell's own wave vectors, S80 has imaginary modes down to 0.14i THz, which are left out of any sum that meets them. At q = (−1/19, 2/19, 2/19) in the conventional cell's reciprocal axes, interpolation gives 0.14i THz, and a supercell that holds that wave vector gives 0.20 THz. So that mode is an artefact of the interpolation. The potential has no spins, so magnetic order, its heat capacity and its coupling to the lattice are left out. In S80 53% of the rms force at 300 K isn't harmonic, so its values at that temperature and above are rough. No separate long-range electric term is added to the phonons, so the splitting of longitudinal from transverse optical modes is missing at Γ and rough near it. The Na–F shell has no clear end, as the next distance after 2.856 Å is 2.991 Å.
